# Simulated properties of SiMo3H22, polymorph S3

The nominal charges in SiMo3H22 are Si +4, Mo +6 and H -1. A structure search gave the polymorphs and their orderings their names. “The learned potential” is the interatomic potential of that search. These logs supplement a report on the compound, whose other calculations supply the inputs that aren't derived here.

S3, an ordered state, as relaxed in r²SCAN+rVV10 with no U, in fractional coordinates:
P1; a 2.930, b 5.051, c 37.369, α 90.0, β 90.7, γ 90.0
Si 0.818 0.919 0.883
Si 0.852 0.921 0.109
Mo 0.835 0.888 0.996
Mo 0.845 0.563 0.058
Mo 0.325 0.059 0.934
Mo 0.345 0.060 0.058
Mo 0.825 0.563 0.934
Mo 0.335 0.395 0.996
H 0.330 0.728 0.964
H 0.348 0.390 0.082
H 0.340 0.728 0.029
H 0.321 0.390 0.910
H 0.852 0.599 0.108
H 0.830 0.221 0.964
H 0.817 0.598 0.884
H 0.840 0.221 0.028
H 0.615 0.373 0.336
H 0.014 0.377 0.590
H 0.475 0.873 0.448
H 0.427 0.880 0.533
H 0.910 0.376 0.506
H 0.480 0.468 0.325
H 0.148 0.472 0.579
H 0.021 0.453 0.491
H 0.546 0.954 0.547
H 0.611 0.967 0.459
H 0.729 0.873 0.619
H 0.042 0.468 0.411
H 0.793 0.394 0.251
H 0.433 0.381 0.676
H 0.008 0.881 0.365
H 0.874 0.468 0.745
H 0.825 0.880 0.698
H 0.076 0.873 0.285
H 0.443 0.407 0.175
H 0.299 0.464 0.663
H 0.892 0.959 0.379
H 0.234 0.471 0.819
H 0.935 0.467 0.238
H 0.264 0.962 0.785
H 0.317 0.914 0.204
H 0.731 0.379 0.756
H 0.446 0.937 0.221
H 0.958 0.964 0.711
H 0.210 0.974 0.296
H 0.358 0.377 0.831
H 0.182 0.369 0.421
H 0.406 0.883 0.773
H 0.294 0.432 0.159
H 0.591 0.975 0.628
H 0.858 0.944 0.149
H 0.811 0.943 0.844
Si has 2 H at 1.49–1.62 Å; Mo has 4 or 6 H at 1.89–2.08 Å; H–H contacts of 0.74–0.75 Å; Si–Mo contacts of 2.49 Å; Mo–Mo contacts of 2.83–2.90 Å.
By those neighbours, no two Si share an anion; the Mo polyhedra share corners and edges with one another and form sheets. All the bonds between cations and anions together form isolated groups and sheets.

A calculation below may use another cell or other axes, or relax the structure again.

## Charges and bonding of SiMo3H22 in polymorph S3

It is one ordered structure, in space group P1.

Bader's analysis divides space at the surfaces across which the electron density has no gradient, so that each nucleus has a basin. The basins were found in the density of all electrons, rebuilt from the projector-augmented waves, with the weights of Yu and Trinkle in critic2. The smooth valence density was then added up in them, since a grid can't resolve the cusps at the nuclei.

The cell has 52 atoms, and these vectors in Å, which fix the axes x, y and z and all fractional coordinates: a₁ = (2.9298, -0.0002, -0.0012); a₂ = (0.0002, 5.0506, -0.0003); a₃ = (0.4675, 0.0206, 37.3657). The density is that of r²SCAN+rVV10 in VASP at 600 eV, on an 11×7×1 mesh of k-points, and is tabulated on a grid of 48×80×540 points.

```
       N       E                     dE             d eps       ncg     rms          rms(c)
DAV:   1    -0.336776140286E+03   -0.33678E+03   -0.26597E+01 15128   0.328E+01    0.164E+01
DAV:   2    -0.343717534599E+03   -0.69414E+01   -0.91653E+01 15528   0.377E+01    0.231E+01
DAV:   3    -0.325693886850E+03    0.18024E+02   -0.25740E+01 14952   0.249E+01    0.404E+00
DAV:   4    -0.327039011832E+03   -0.13451E+01   -0.37667E+00 12800   0.688E+00    0.264E+00
DAV:   5    -0.327053941952E+03   -0.14930E-01   -0.38159E-01 14472   0.289E+00    0.216E+00
DAV:   6    -0.326993966134E+03    0.59976E-01   -0.12155E-01 14936   0.225E+00    0.130E+00
DAV:   7    -0.326994545985E+03   -0.57985E-03   -0.11179E-01 14888   0.179E+00    0.620E-01
DAV:   8    -0.326992906720E+03    0.16393E-02   -0.58867E-02 15176   0.134E+00    0.482E-01
DAV:   9    -0.326989295612E+03    0.36111E-02   -0.34980E-02 14656   0.783E-01    0.310E-01
DAV:  10    -0.326988797624E+03    0.49799E-03   -0.63631E-03 14216   0.340E-01    0.224E-01
DAV:  11    -0.326988108613E+03    0.68901E-03   -0.28698E-03 15168   0.330E-01    0.161E-01
DAV:  12    -0.326987011925E+03    0.10967E-02   -0.17790E-03 14216   0.264E-01    0.639E-02
DAV:  13    -0.326986605638E+03    0.40629E-03   -0.37591E-04 14024   0.107E-01    0.466E-02
DAV:  14    -0.326986336573E+03    0.26906E-03   -0.11103E-04 11192   0.688E-02    0.374E-02
DAV:  15    -0.326985934768E+03    0.40180E-03   -0.77042E-05 11616   0.773E-02    0.285E-02
DAV:  16    -0.326984882612E+03    0.10522E-02   -0.18629E-04 13200   0.131E-01    0.388E-02
DAV:  17    -0.326984317032E+03    0.56558E-03   -0.17626E-04 11816   0.869E-02    0.409E-02
DAV:  18    -0.326983540042E+03    0.77699E-03   -0.17831E-04 13224   0.129E-01    0.228E-02
DAV:  19    -0.326983199053E+03    0.34099E-03   -0.28665E-04 11536   0.101E-01    0.188E-02
DAV:  20    -0.326982987087E+03    0.21197E-03   -0.24376E-04  9296   0.655E-02    0.181E-02
DAV:  21    -0.326982637465E+03    0.34962E-03   -0.84437E-05 10784   0.909E-02    0.211E-02
DAV:  22    -0.326982524889E+03    0.11258E-03   -0.16753E-04  9112   0.486E-02    0.220E-02
DAV:  23    -0.326982280137E+03    0.24475E-03   -0.47058E-05  9960   0.735E-02    0.187E-02
DAV:  24    -0.326982032961E+03    0.24718E-03   -0.85878E-05 10408   0.121E-01    0.197E-02
DAV:  25    -0.326982054591E+03   -0.21630E-04   -0.35736E-04  8712   0.369E-02    0.155E-02
DAV:  26    -0.326982034080E+03    0.20511E-04   -0.44572E-06  8592   0.219E-02    0.985E-03
DAV:  27    -0.326982008061E+03    0.26019E-04   -0.10730E-05  7976   0.442E-02    0.928E-03
DAV:  28    -0.326982007846E+03    0.21550E-06   -0.49368E-05  8696   0.227E-02
   1 F= -.32698201E+03 E0= -.32696703E+03  d E =-.299532E-01
```

This is critic2's table, with the atoms in order of atomic number. Volumes are in bohr³, each of 0.14818 Å³. The last column has the valence electrons in each basin, and the columns cp, ncp and mult, which label the sites, aren't used. Nor are Pop and Lap, the sums of the whole density and its Laplacian, which the cusps spoil.

```
* Integrated atomic properties
# Integrable properties 1 to 4
# Id   cp   ncp   Name  Z   mult     Volume            Pop             Lap          electrons
  1    1    1      H    1   --   2.32579674E+01  1.48479436E+00  1.40284384E-02  1.48476954E+00
  2    2    2      H    1   --   3.71181523E+01  1.41537976E+00  5.55575651E-02  1.41538033E+00
  3    3    3      H    1   --   2.32489758E+01  1.48470575E+00  8.82740111E-03  1.48469615E+00
  4    4    4      H    1   --   3.71859693E+01  1.41481023E+00 -3.56112586E-03  1.41479822E+00
  5    5    5      H    1   --   5.44179077E+01  1.58442708E+00 -2.46598801E-01  1.58179315E+00
  6    6    6      H    1   --   2.39029551E+01  1.48210079E+00  7.97261066E-02  1.48207602E+00
  7    7    7      H    1   --   5.49025759E+01  1.58068331E+00 -1.43751551E-02  1.57802178E+00
  8    8    8      H    1   --   2.39040129E+01  1.48208546E+00  1.20115678E-01  1.48206039E+00
  9    9    9      H    1   --   7.84391223E+01  9.94808699E-01  1.38463232E-03  9.94863618E-01
  10   10   10     H    1   --   7.96366269E+01  1.01224518E+00  4.15806057E-03  1.01234634E+00
  11   11   11     H    1   --   7.69627819E+01  9.91728302E-01 -9.96714191E-03  9.91598974E-01
  12   12   12     H    1   --   8.03566998E+01  9.99722026E-01 -2.32999999E-02  9.99679688E-01
  13   13   13     H    1   --   8.05275294E+01  1.00695295E+00 -1.08084335E-03  1.00689161E+00
  14   14   14     H    1   --   7.88534488E+01  1.00498889E+00 -1.67531557E-03  1.00505227E+00
  15   15   15     H    1   --   7.82572439E+01  9.87758664E-01  4.61986650E-04  9.87741940E-01
  16   16   16     H    1   --   7.96126927E+01  9.93119568E-01  4.57915379E-03  9.92969664E-01
  17   17   17     H    1   --   7.96688028E+01  1.00017198E+00 -2.01296297E-02  1.00011903E+00
  18   18   18     H    1   --   7.92994716E+01  1.00813916E+00  2.09472301E-02  1.00812784E+00
  19   19   19     H    1   --   7.63524485E+01  9.85483305E-01  3.29480932E-02  9.85478905E-01
  20   20   20     H    1   --   7.77215424E+01  1.00105731E+00 -1.99689513E-03  1.00107122E+00
  21   21   21     H    1   --   7.81729761E+01  1.00042116E+00 -6.77670031E-04  1.00039470E+00
  22   22   22     H    1   --   7.57674676E+01  1.00172403E+00 -2.06944251E-03  1.00178663E+00
  23   23   23     H    1   --   7.61192331E+01  9.92309226E-01  3.05615925E-02  9.92324289E-01
  24   24   24     H    1   --   7.31483740E+01  1.00748233E+00 -9.93621674E-04  1.00750555E+00
  25   25   25     H    1   --   7.31546096E+01  9.93082087E-01 -4.46108190E-02  9.93071349E-01
  26   26   26     H    1   --   7.43519806E+01  9.86890556E-01 -1.65206360E-01  9.86797237E-01
  27   27   27     H    1   --   6.86175896E+01  9.96516228E-01 -2.90846359E-03  9.96565356E-01
  28   28   28     H    1   --   7.87605145E+01  9.98220619E-01 -2.01306696E-03  9.98278082E-01
  29   29   29     H    1   --   7.78432581E+01  1.00791907E+00  1.52447247E-02  1.00802953E+00
  30   30   30     H    1   --   6.73630539E+01  1.00996554E+00  9.08549368E-03  1.01007927E+00
  31   31   31     H    1   --   7.29472420E+01  9.99393420E-01  9.53150578E-03  9.99334293E-01
  32   32   32     H    1   --   6.73903016E+01  1.01118604E+00  6.68733162E-02  1.01117916E+00
  33   33   33     H    1   --   6.77551489E+01  1.00410354E+00  6.46030065E-05  1.00405964E+00
  34   34   34     H    1   --   7.00388364E+01  9.92437145E-01 -9.34556512E-03  9.92351890E-01
  35   35   35     H    1   --   7.21986874E+01  9.98651821E-01  1.73492006E-01  9.98622441E-01
  36   36   36     H    1   --   7.33460940E+01  1.00743683E+00  2.78975087E-02  1.00744630E+00
  37   37   37     H    1   --   7.69082250E+01  1.01300759E+00 -1.84510927E-02  1.01309484E+00
  38   38   38     H    1   --   6.01830550E+01  9.94845341E-01  1.12555296E-02  9.94746706E-01
  39   39   39     H    1   --   7.62360559E+01  9.99148587E-01 -5.36556939E-03  9.99147508E-01
  40   40   40     H    1   --   6.79258987E+01  9.90609096E-01 -1.29126227E-02  9.90563986E-01
  41   41   41     H    1   --   6.05143113E+01  1.00794608E+00  3.50558320E-02  1.00790699E+00
  42   42   42     H    1   --   7.79295376E+01  1.01428059E+00  3.32593800E-02  1.01444710E+00
  43   43   43     H    1   --   8.56367040E+01  1.62167450E+00  2.37038435E-01  1.61690550E+00
  44   44   44     H    1   --   8.59159268E+01  1.62323589E+00  2.68617096E-03  1.61851809E+00
  45   45   45     Si   14  --   9.16251021E+01  1.29743023E+01 -5.58937942E-02  3.02279814E+00
  46   46   46     Si   14  --   9.17946064E+01  1.30532642E+01 -2.59366678E-01  3.01946818E+00
  47   47   47     Mo   42  --   9.23971964E+01  5.66333623E+01 -4.25920645E-01  1.35185145E+01
  48   48   48     Mo   42  --   9.25072112E+01  3.99395957E+01  2.80169123E-01  1.32897004E+01
  49   49   49     Mo   42  --   9.77122939E+01  4.00535310E+01 -6.07626100E-03  1.35676686E+01
  50   50   50     Mo   42  --   9.77241313E+01  3.99116552E+01 -3.79673005E-02  1.35679675E+01
  51   51   51     Mo   42  --   9.25101912E+01  3.96656854E+01  3.56090546E-02  1.32897422E+01
  52   52   52     Mo   42  --   9.30991208E+01  4.04476860E+01  6.19052587E-02  1.35514472E+01
------------------------------------------------------------------------------------------------
  Sum                            3.73122186E+03  3.31866732E+02 -1.82923121E-13  1.36000000E+02
```

critic2 took 5.6 s, reading the grids included, with 16 threads (Intel(R) Xeon(R) Processor).

The basins hold 136.000 of the cell's 136 valence electrons, and fill 552.91 of its 552.91 Å³. An atom's charge is the valence count that the calculation gives it, less the electrons N in its basin. Its radius is that of a sphere of the basin's volume.

| Site | Atoms | Fractional position | Valence | N | Charge (e) | Volume (Å³) | Radius (Å) |
| --- | --- | --- | --- | --- | --- | --- | --- |
| Si1 | 1 | 0.182 0.081 0.883 | 4 | 3.023 | +0.977 | 13.58 | 1.48 |
| Si2 | 1 | 0.148 0.079 0.109 | 4 | 3.019 | +0.981 | 13.60 | 1.48 |
| Mo1 | 1 | 0.165 0.112 0.996 | 14 | 13.518 | +0.482 | 13.69 | 1.48 |
| Mo2 | 1 | 0.155 0.437 0.058 | 14 | 13.290 | +0.710 | 13.71 | 1.48 |
| Mo3 | 1 | 0.675 0.941 0.934 | 14 | 13.568 | +0.432 | 14.48 | 1.51 |
| Mo4 | 1 | 0.655 0.940 0.058 | 14 | 13.568 | +0.432 | 14.48 | 1.51 |
| Mo5 | 1 | 0.175 0.437 0.934 | 14 | 13.290 | +0.710 | 13.71 | 1.48 |
| Mo6 | 1 | 0.665 0.605 0.996 | 14 | 13.551 | +0.449 | 13.80 | 1.49 |
| H1 | 1 | 0.670 0.272 0.964 | 1 | 1.485 | -0.485 | 3.45 | 0.94 |
| H2 | 1 | 0.652 0.610 0.082 | 1 | 1.415 | -0.415 | 5.50 | 1.10 |
| H3 | 1 | 0.660 0.272 0.029 | 1 | 1.485 | -0.485 | 3.45 | 0.94 |
| H4 | 1 | 0.679 0.610 0.910 | 1 | 1.415 | -0.415 | 5.51 | 1.10 |
| H5 | 1 | 0.148 0.401 0.108 | 1 | 1.582 | -0.582 | 8.06 | 1.24 |
| H6 | 1 | 0.170 0.779 0.964 | 1 | 1.482 | -0.482 | 3.54 | 0.95 |
| H7 | 1 | 0.183 0.402 0.884 | 1 | 1.578 | -0.578 | 8.14 | 1.25 |
| H8 | 1 | 0.160 0.779 0.028 | 1 | 1.482 | -0.482 | 3.54 | 0.95 |
| H9 | 1 | 0.385 0.627 0.336 | 1 | 0.995 | +0.005 | 11.62 | 1.41 |
| H10 | 1 | 0.986 0.623 0.590 | 1 | 1.012 | -0.012 | 11.80 | 1.41 |
| H11 | 1 | 0.525 0.127 0.448 | 1 | 0.992 | +0.008 | 11.40 | 1.40 |
| H12 | 1 | 0.573 0.120 0.533 | 1 | 1.000 | 0.000 | 11.91 | 1.42 |
| H13 | 1 | 0.090 0.624 0.506 | 1 | 1.007 | -0.007 | 11.93 | 1.42 |
| H14 | 1 | 0.520 0.532 0.325 | 1 | 1.005 | -0.005 | 11.68 | 1.41 |
| H15 | 1 | 0.852 0.528 0.579 | 1 | 0.988 | +0.012 | 11.60 | 1.40 |
| H16 | 1 | 0.979 0.547 0.491 | 1 | 0.993 | +0.007 | 11.80 | 1.41 |
| H17 | 1 | 0.454 0.046 0.547 | 1 | 1.000 | 0.000 | 11.81 | 1.41 |
| H18 | 1 | 0.389 0.033 0.459 | 1 | 1.008 | -0.008 | 11.75 | 1.41 |
| H19 | 1 | 0.271 0.127 0.619 | 1 | 0.986 | +0.014 | 11.31 | 1.39 |
| H20 | 1 | 0.958 0.532 0.411 | 1 | 1.001 | -0.001 | 11.52 | 1.40 |
| H21 | 1 | 0.207 0.606 0.251 | 1 | 1.000 | 0.000 | 11.58 | 1.40 |
| H22 | 1 | 0.567 0.619 0.676 | 1 | 1.002 | -0.002 | 11.23 | 1.39 |
| H23 | 1 | 0.992 0.119 0.365 | 1 | 0.992 | +0.008 | 11.28 | 1.39 |
| H24 | 1 | 0.126 0.532 0.745 | 1 | 1.008 | -0.008 | 10.84 | 1.37 |
| H25 | 1 | 0.175 0.120 0.698 | 1 | 0.993 | +0.007 | 10.84 | 1.37 |
| H26 | 1 | 0.924 0.127 0.285 | 1 | 0.987 | +0.013 | 11.02 | 1.38 |
| H27 | 1 | 0.557 0.593 0.175 | 1 | 0.997 | +0.003 | 10.17 | 1.34 |
| H28 | 1 | 0.701 0.536 0.663 | 1 | 0.998 | +0.002 | 11.67 | 1.41 |
| H29 | 1 | 0.108 0.041 0.379 | 1 | 1.008 | -0.008 | 11.54 | 1.40 |
| H30 | 1 | 0.766 0.529 0.819 | 1 | 1.010 | -0.010 | 9.98 | 1.34 |
| H31 | 1 | 0.065 0.533 0.238 | 1 | 0.999 | +0.001 | 10.81 | 1.37 |
| H32 | 1 | 0.736 0.038 0.785 | 1 | 1.011 | -0.011 | 9.99 | 1.34 |
| H33 | 1 | 0.683 0.086 0.204 | 1 | 1.004 | -0.004 | 10.04 | 1.34 |
| H34 | 1 | 0.269 0.621 0.756 | 1 | 0.992 | +0.008 | 10.38 | 1.35 |
| H35 | 1 | 0.554 0.063 0.221 | 1 | 0.999 | +0.001 | 10.70 | 1.37 |
| H36 | 1 | 0.042 0.036 0.711 | 1 | 1.007 | -0.007 | 10.87 | 1.37 |
| H37 | 1 | 0.790 0.026 0.296 | 1 | 1.013 | -0.013 | 11.40 | 1.40 |
| H38 | 1 | 0.642 0.623 0.831 | 1 | 0.995 | +0.005 | 8.92 | 1.29 |
| H39 | 1 | 0.818 0.631 0.421 | 1 | 0.999 | +0.001 | 11.30 | 1.39 |
| H40 | 1 | 0.594 0.117 0.773 | 1 | 0.991 | +0.009 | 10.07 | 1.34 |
| H41 | 1 | 0.706 0.568 0.159 | 1 | 1.008 | -0.008 | 8.97 | 1.29 |
| H42 | 1 | 0.409 0.025 0.628 | 1 | 1.014 | -0.014 | 11.55 | 1.40 |
| H43 | 1 | 0.142 0.057 0.149 | 1 | 1.617 | -0.617 | 12.69 | 1.45 |
| H44 | 1 | 0.189 0.057 0.844 | 1 | 1.619 | -0.619 | 12.73 | 1.45 |

For an error bar the charges were found again in r²SCAN with lighter settings: 500 eV, an 8×5×1 mesh, a grid of 36×60×450 points and no rVV10.

```
* Integrated atomic properties
# Integrable properties 1 to 4
# Id   cp   ncp   Name  Z   mult     Volume            Pop             Lap          electrons
  1    1    1      H    1   --   2.31105464E+01  1.47817082E+00 -2.71879853E-03  1.47820089E+00
  2    2    2      H    1   --   3.68213138E+01  1.41199485E+00  7.62733005E-02  1.41202689E+00
  3    3    3      H    1   --   2.31037533E+01  1.47821556E+00 -1.43930693E-03  1.47823417E+00
  4    4    4      H    1   --   3.68861717E+01  1.41142200E+00  1.25727752E-02  1.41146931E+00
  5    5    5      H    1   --   5.44551490E+01  1.58004968E+00  4.83354857E-01  1.57758236E+00
  6    6    6      H    1   --   2.37887756E+01  1.47704953E+00 -3.50332057E-02  1.47703035E+00
  7    7    7      H    1   --   5.48528925E+01  1.57669743E+00 -2.05578697E-01  1.57419577E+00
  8    8    8      H    1   --   2.37871623E+01  1.47686368E+00 -2.46773530E-02  1.47688844E+00
  9    9    9      H    1   --   7.99204510E+01  1.01559594E+00 -8.64268049E-03  1.01592479E+00
  10   10   10     H    1   --   7.63608485E+01  9.64997301E-01  9.83366487E-05  9.64869826E-01
  11   11   11     H    1   --   7.78723531E+01  1.01138715E+00 -7.48968070E-03  1.01126359E+00
  12   12   12     H    1   --   8.05585044E+01  1.00152726E+00  3.36925269E-03  1.00127011E+00
  13   13   13     H    1   --   7.88060801E+01  9.78823038E-01 -1.02794283E-02  9.78422882E-01
  14   14   14     H    1   --   7.73096427E+01  9.84147309E-01 -4.00197719E-03  9.84250229E-01
  15   15   15     H    1   --   8.12854467E+01  1.03467887E+00  1.12765553E-02  1.03485834E+00
  16   16   16     H    1   --   8.14695138E+01  1.02141216E+00 -2.31501799E-03  1.02116857E+00
  17   17   17     H    1   --   7.96526298E+01  9.98604984E-01  4.54770729E-03  9.98415751E-01
  18   18   18     H    1   --   7.82869469E+01  9.88349884E-01 -2.26007372E-03  9.88028660E-01
  19   19   19     H    1   --   7.73005688E+01  1.00309316E+00 -6.80079561E-04  1.00331310E+00
  20   20   20     H    1   --   7.55118528E+01  9.64497540E-01  5.59489173E-03  9.64296471E-01
  21   21   21     H    1   --   7.68195885E+01  9.75008468E-01  3.41335877E-03  9.74868242E-01
  22   22   22     H    1   --   7.49286729E+01  9.90134209E-01  6.18105733E-03  9.90321588E-01
  23   23   23     H    1   --   7.76808621E+01  1.01518306E+00  4.24015399E-03  1.01542899E+00
  24   24   24     H    1   --   7.21123907E+01  9.86931829E-01 -3.13873340E-03  9.86846687E-01
  25   25   25     H    1   --   7.51430281E+01  1.02313314E+00  3.34503722E-03  1.02345966E+00
  26   26   26     H    1   --   7.53910526E+01  1.00302755E+00 -1.34137283E-02  1.00316214E+00
  27   27   27     H    1   --   6.81045929E+01  9.76637109E-01 -5.76508686E-02  9.76440953E-01
  28   28   28     H    1   --   7.96526886E+01  1.00984338E+00  3.61694196E-03  1.01019858E+00
  29   29   29     H    1   --   7.63051260E+01  9.84952969E-01  5.23197149E-03  9.85005527E-01
  30   30   30     H    1   --   6.69457010E+01  9.94939233E-01 -5.27551692E-04  9.94825007E-01
  31   31   31     H    1   --   7.42754063E+01  1.02488424E+00  3.66538295E-02  1.02492269E+00
  32   32   32     H    1   --   6.66784402E+01  9.97360459E-01 -2.74571648E-02  9.97213671E-01
  33   33   33     H    1   --   6.70279810E+01  9.89571567E-01 -2.06976856E-02  9.89394396E-01
  34   34   34     H    1   --   7.10576994E+01  1.01301531E+00 -6.84657534E-03  1.01300044E+00
  35   35   35     H    1   --   7.29600339E+01  1.01302641E+00 -4.02349161E-03  1.01298436E+00
  36   36   36     H    1   --   7.13419523E+01  9.77140727E-01  1.91325210E-02  9.77127147E-01
  37   37   37     H    1   --   7.60333214E+01  9.97058018E-01  8.71523106E-03  9.97208118E-01
  38   38   38     H    1   --   6.05441289E+01  1.00939888E+00 -3.82692912E-03  1.00931406E+00
  39   39   39     H    1   --   7.83258108E+01  1.03561632E+00  4.23415341E-03  1.03573494E+00
  40   40   40     H    1   --   6.87503921E+01  1.00468111E+00 -1.21537988E-02  1.00461174E+00
  41   41   41     H    1   --   6.10169424E+01  1.02755874E+00 -1.81745156E-02  1.02760922E+00
  42   42   42     H    1   --   7.70122998E+01  9.96679972E-01 -8.56697557E-03  9.96901007E-01
  43   43   43     H    1   --   8.61159655E+01  1.61536611E+00 -1.19348984E-01  1.61094776E+00
  44   44   44     H    1   --   8.67542807E+01  1.62549283E+00  7.26525946E-02  1.62099942E+00
  45   45   45     Si   14  --   9.18593666E+01  1.25644914E+01  1.92704989E-01  3.03487839E+00
  46   46   46     Si   14  --   9.22684295E+01  1.31144594E+01  4.35365689E-01  3.04032598E+00
  47   47   47     Mo   42  --   9.24349784E+01  4.05692529E+01  3.17913270E-02  1.35186470E+01
  48   48   48     Mo   42  --   9.22783238E+01  3.99362035E+01 -6.90470858E-01  1.32908799E+01
  49   49   49     Mo   42  --   9.73665078E+01  3.96806928E+01 -5.93434751E-02  1.35675418E+01
  50   50   50     Mo   42  --   9.73739893E+01  3.95800067E+01 -7.13114854E-02  1.35678906E+01
  51   51   51     Mo   42  --   9.22785881E+01  3.94197289E+01 -3.20920219E-02  1.32908931E+01
  52   52   52     Mo   42  --   9.32427174E+01  4.03317707E+01  2.97946107E-02  1.35587057E+01
------------------------------------------------------------------------------------------------
  Sum                            3.73122186E+03  3.14340826E+02 -6.32875696E-12  1.35999999E+02
```

critic2 took 3.4 s, reading the grids included, with 16 threads (AMD EPYC).

The error bar is the size of the change in each element's mean. It covers the settings, but neither the functional nor the choice of how to divide space.

| Element | First run (e) | Lighter settings (e) | ± |
| --- | --- | --- | --- |
| Si | +0.979 | +0.962 | 0.016 |
| Mo | +0.536 | +0.534 | 0.002 |
| H | -0.118 | -0.117 | 0.001 |

Hirshfeld's rule divides space otherwise. It shares the density at each point among the atoms in proportion to their free, neutral densities, and usually gives smaller charges. Here it was applied to the smooth valence density of the first run.

```
* Integrated atomic properties
# Integrable properties 1 to 4
# Id   cp   ncp   Name  Z   mult     Volume            Pop             Lap          electrons
  1    1    1      H    1   --   1.66434956E+01  1.13404080E+00  5.47558867E-01  1.12841827E+00
  2    2    2      H    1   --   2.63381361E+01  1.10753926E+00  3.05779664E-01  1.10299417E+00
  3    3    3      H    1   --   1.66393655E+01  1.13407280E+00  5.48720050E-01  1.12845830E+00
  4    4    4      H    1   --   2.64054755E+01  1.10727066E+00  3.06584738E-01  1.10271975E+00
  5    5    5      H    1   --   3.42572946E+01  1.06628498E+00  1.08771121E-01  1.05462618E+00
  6    6    6      H    1   --   1.70293803E+01  1.13032791E+00  5.26300342E-01  1.12498151E+00
  7    7    7      H    1   --   3.47738614E+01  1.06511515E+00  1.16425463E-01  1.05338306E+00
  8    8    8      H    1   --   1.70295118E+01  1.13031364E+00  5.26916472E-01  1.12496449E+00
  9    9    9      H    1   --   7.86216355E+01  9.99189885E-01  1.01696602E-03  9.99259581E-01
  10   10   10     H    1   --   7.85557418E+01  1.00036382E+00 -2.18291461E-03  1.00040728E+00
  11   11   11     H    1   --   7.72096049E+01  1.00012521E+00 -1.88303793E-03  1.00005267E+00
  12   12   12     H    1   --   8.05978019E+01  9.99678237E-01  1.58098555E-03  9.99631366E-01
  13   13   13     H    1   --   8.04292212E+01  9.99930371E-01  2.50795145E-03  9.99829113E-01
  14   14   14     H    1   --   7.81816342E+01  1.00023177E+00 -2.11341076E-03  1.00027526E+00
  15   15   15     H    1   --   7.90429667E+01  9.99199040E-01  8.33401260E-04  9.99237626E-01
  16   16   16     H    1   --   7.98974566E+01  1.00093579E+00  6.50600786E-05  1.00083770E+00
  17   17   17     H    1   --   7.96700121E+01  1.00066285E+00 -1.82327382E-04  1.00062162E+00
  18   18   18     H    1   --   7.86529274E+01  9.99056647E-01 -1.80881121E-04  9.98995681E-01
  19   19   19     H    1   --   7.72251081E+01  9.99879007E-01 -1.86175449E-03  9.99952040E-01
  20   20   20     H    1   --   7.75188271E+01  9.99898003E-01  1.04010749E-03  9.99904247E-01
  21   21   21     H    1   --   7.69813028E+01  9.99647116E-01 -3.17658424E-03  9.99622333E-01
  22   22   22     H    1   --   7.61143140E+01  9.99584617E-01  1.53045499E-03  9.99632302E-01
  23   23   23     H    1   --   7.70349135E+01  1.00020782E+00  1.45970034E-03  1.00026133E+00
  24   24   24     H    1   --   7.22625457E+01  9.99779157E-01 -1.66720495E-03  9.99765341E-01
  25   25   25     H    1   --   7.40646283E+01  1.00057436E+00  2.52329973E-03  1.00060190E+00
  26   26   26     H    1   --   7.52510584E+01  9.99839047E-01 -1.21175983E-03  9.99822473E-01
  27   27   27     H    1   --   6.80114490E+01  9.97511034E-01 -1.93107456E-03  9.97496685E-01
  28   28   28     H    1   --   7.79968117E+01  1.00003847E+00 -1.89929008E-03  1.00010500E+00
  29   29   29     H    1   --   7.72127694E+01  1.00030152E+00 -1.01536023E-04  1.00036615E+00
  30   30   30     H    1   --   6.61256421E+01  9.98793117E-01 -2.59386283E-03  9.98767879E-01
  31   31   31     H    1   --   7.35334593E+01  9.99254769E-01  8.42079196E-04  9.99202510E-01
  32   32   32     H    1   --   6.73024499E+01  1.00253871E+00 -2.40859111E-03  1.00247624E+00
  33   33   33     H    1   --   6.88333434E+01  1.00455020E+00  3.08501121E-03  1.00447711E+00
  34   34   34     H    1   --   7.06625282E+01  1.00004969E+00  9.37236199E-04  1.00001127E+00
  35   35   35     H    1   --   7.20894044E+01  1.00174397E+00  7.98222861E-04  1.00172208E+00
  36   36   36     H    1   --   7.28150254E+01  1.00096515E+00  6.49411877E-04  1.00094041E+00
  37   37   37     H    1   --   7.61482065E+01  9.99710292E-01 -1.08066418E-03  9.99723297E-01
  38   38   38     H    1   --   6.08921386E+01  1.00569794E+00 -1.45515803E-02  1.00554413E+00
  39   39   39     H    1   --   7.65813700E+01  1.00044206E+00 -1.00302730E-03  1.00044765E+00
  40   40   40     H    1   --   6.85190638E+01  1.00006722E+00 -7.42506704E-04  1.00006259E+00
  41   41   41     H    1   --   6.04655177E+01  1.00624066E+00 -1.59152205E-02  1.00608032E+00
  42   42   42     H    1   --   7.71887297E+01  9.99383733E-01 -4.48949219E-04  9.99465006E-01
  43   43   43     H    1   --   5.29707988E+01  1.05271651E+00  2.96783623E-02  1.03718166E+00
  44   44   44     H    1   --   5.30672880E+01  1.05426271E+00  2.48090109E-02  1.03878259E+00
  45   45   45     Si   14  --   1.34899932E+02  1.38934496E+01  4.00372944E-01  3.98274543E+00
  46   46   46     Si   14  --   1.35166868E+02  1.39743333E+01  4.03771801E-01  3.98123814E+00
  47   47   47     Mo   42  --   9.94752010E+01  5.69941283E+01 -5.07499613E-01  1.38840782E+01
  48   48   48     Mo   42  --   1.09280549E+02  4.04494899E+01 -6.77811794E-01  1.38002318E+01
  49   49   49     Mo   42  --   1.08186247E+02  4.03697222E+01 -7.20069541E-01  1.38731450E+01
  50   50   50     Mo   42  --   1.08191176E+02  4.02274462E+01 -7.23819382E-01  1.38730760E+01
  51   51   51     Mo   42  --   1.09358206E+02  4.01751367E+01 -6.82046197E-01  1.37997883E+01
  52   52   52     Mo   42  --   9.98194672E+01  4.07850104E+01 -4.96176021E-01  1.38935888E+01
------------------------------------------------------------------------------------------------
  Sum                            3.73122186E+03  3.31866732E+02 -8.05249256E-10  1.36000000E+02
```

critic2 took 15.2 s, reading the grids included, with 16 threads (Intel(R) Xeon(R) Processor).

| Element | Valence | Mean N | Hirshfeld charge (e) | Bader charge (e) |
| --- | --- | --- | --- | --- |
| Si | 4 | 3.982 | +0.018 | +0.979 |
| Mo | 14 | 13.854 | +0.146 | +0.536 |
| H | 1 | 1.021 | -0.021 | -0.118 |

The nominal charges are oxidation states that were assumed with the composition, and not calculated, so they need not be this structure's. Against them the mean Bader charges are Si +0.98 for +4 (24%), Mo +0.54 for +6 (9%) and H -0.12 for -1 (12%).

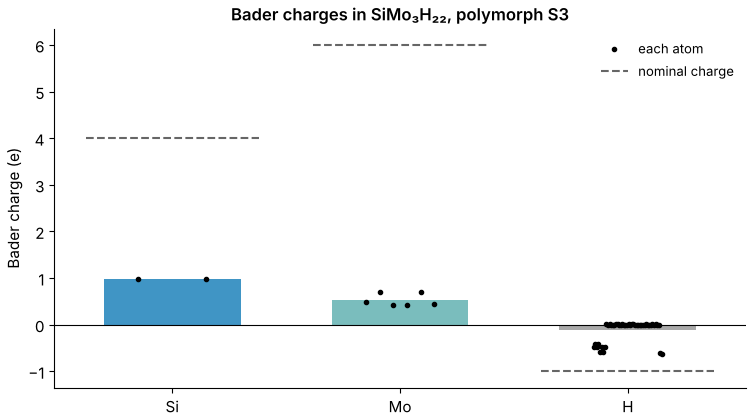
The Bader charge of each atom (dots) and each element's mean (bars), with the assumed nominal charges (dashed).

Neighbours are pairs with no third atom in the sphere that they span, and within 1.2 times either atom's nearest distance, with each distance scaled by the two covalent radii. A contact with under a fifth of the density of the densest one between the same elements is left out, as is one whose line dips twice. Along each pair's straight line the density of all electrons was interpolated, and its least value found. That lies close to the bond critical point of an unbent bond. It is low where closed shells touch, and higher where electrons are shared. Its place divides the distance into two radii.

| Pair | Distance (Å) | In the cell | Least density (e/Å³) | First radius (Å) | Second radius (Å) |
| --- | --- | --- | --- | --- | --- |
| H12–H17 | 0.743 | 1 | 1.850 | 0.37 | 0.37 |
| H13–H16 | 0.743 | 1 | 1.850 | 0.37 | 0.37 |
| H20–H39 | 0.743 | 1 | 1.850 | 0.37 | 0.37 |
| H23–H29 | 0.743 | 1 | 1.850 | 0.37 | 0.37 |
| H10–H15 | 0.744 | 1 | 1.849 | 0.37 | 0.37 |
| H11–H18 | 0.744 | 1 | 1.849 | 0.37 | 0.37 |
| H14–H9 | 0.744 | 1 | 1.848 | 0.37 | 0.37 |
| H19–H42 | 0.744 | 1 | 1.849 | 0.37 | 0.37 |
| H21–H31 | 0.744 | 1 | 1.847 | 0.37 | 0.37 |
| H22–H28 | 0.744 | 1 | 1.848 | 0.37 | 0.37 |
| H24–H34 | 0.744 | 1 | 1.847 | 0.37 | 0.37 |
| H25–H36 | 0.744 | 1 | 1.850 | 0.37 | 0.37 |
| H26–H37 | 0.744 | 1 | 1.848 | 0.37 | 0.37 |
| H32–H40 | 0.744 | 1 | 1.844 | 0.37 | 0.37 |
| H33–H35 | 0.744 | 1 | 1.845 | 0.37 | 0.37 |
| H27–H41 | 0.745 | 1 | 1.837 | 0.37 | 0.37 |
| H30–H38 | 0.745 | 1 | 1.837 | 0.37 | 0.37 |
| Si2–H43 | 1.487 | 1 | 0.850 | 0.74 | 0.74 |
| Si1–H44 | 1.488 | 1 | 0.847 | 0.74 | 0.74 |
| Si1–H7 | 1.620 | 1 | 0.616 | 0.78 | 0.84 |
| Si2–H5 | 1.623 | 1 | 0.612 | 0.78 | 0.84 |
| Si1–Mo3 | 2.493 | 2 | 0.466 | 1.20 | 1.30 |
| Si2–Mo4 | 2.493 | 2 | 0.466 | 1.20 | 1.30 |
| Mo2–H5 | 1.889 | 1 | 0.521 | 1.19 | 0.70 |
| Mo5–H7 | 1.890 | 1 | 0.521 | 1.19 | 0.70 |
| Mo3–H4 | 1.894 | 1 | 0.484 | 1.17 | 0.72 |
| Mo4–H2 | 1.894 | 1 | 0.484 | 1.17 | 0.72 |
| Mo2–H2 | 1.933 | 2 | 0.460 | 1.20 | 0.73 |
| Mo5–H4 | 1.933 | 2 | 0.460 | 1.20 | 0.73 |
| Mo2–H3 | 2.010 | 2 | 0.397 | 1.23 | 0.78 |
| Mo4–H3 | 2.010 | 1 | 0.391 | 1.23 | 0.78 |
| Mo5–H1 | 2.010 | 2 | 0.397 | 1.23 | 0.78 |
| Mo3–H1 | 2.011 | 1 | 0.390 | 1.23 | 0.78 |
| Mo3–H6 | 2.026 | 2 | 0.391 | 1.26 | 0.77 |
| Mo4–H8 | 2.026 | 2 | 0.391 | 1.26 | 0.77 |
| Mo1–H6 | 2.057 | 1 | 0.376 | 1.28 | 0.78 |
| Mo1–H8 | 2.057 | 1 | 0.375 | 1.28 | 0.78 |
| Mo2–H8 | 2.060 | 1 | 0.372 | 1.26 | 0.80 |
| Mo5–H6 | 2.060 | 1 | 0.372 | 1.26 | 0.80 |
| Mo1–H3 | 2.067 | 2 | 0.370 | 1.28 | 0.79 |
| Mo1–H1 | 2.067 | 2 | 0.370 | 1.28 | 0.79 |
| Mo6–H3 | 2.074 | 1 | 0.368 | 1.29 | 0.79 |
| Mo6–H1 | 2.075 | 1 | 0.367 | 1.29 | 0.79 |
| Mo6–H6 | 2.080 | 1 | 0.365 | 1.29 | 0.79 |
| Mo6–H8 | 2.080 | 2 | 0.365 | 1.29 | 0.79 |
| Mo6–H6 | 2.081 | 1 | 0.365 | 1.29 | 0.79 |
| Mo1–Mo2 | 2.833 | 1 | 0.354 | 1.39 | 1.44 |
| Mo1–Mo5 | 2.833 | 1 | 0.354 | 1.39 | 1.44 |
| Mo2–Mo6 | 2.862 | 1 | 0.335 | 1.43 | 1.43 |
| Mo2–Mo6 | 2.863 | 1 | 0.334 | 1.43 | 1.43 |
| Mo5–Mo6 | 2.863 | 2 | 0.334 | 1.43 | 1.43 |
| Mo3–Mo6 | 2.876 | 1 | 0.317 | 1.44 | 1.44 |
| Mo4–Mo6 | 2.876 | 1 | 0.317 | 1.44 | 1.44 |
| Mo1–Mo4 | 2.880 | 1 | 0.318 | 1.44 | 1.44 |
| Mo1–Mo3 | 2.881 | 2 | 0.318 | 1.44 | 1.44 |
| Mo1–Mo4 | 2.881 | 1 | 0.318 | 1.44 | 1.44 |
| Mo1–Mo6 | 2.892 | 2 | 0.306 | 1.45 | 1.45 |
| Mo6–Mo6 | 2.930 | 1 | 0.284 | 1.47 | 1.47 |

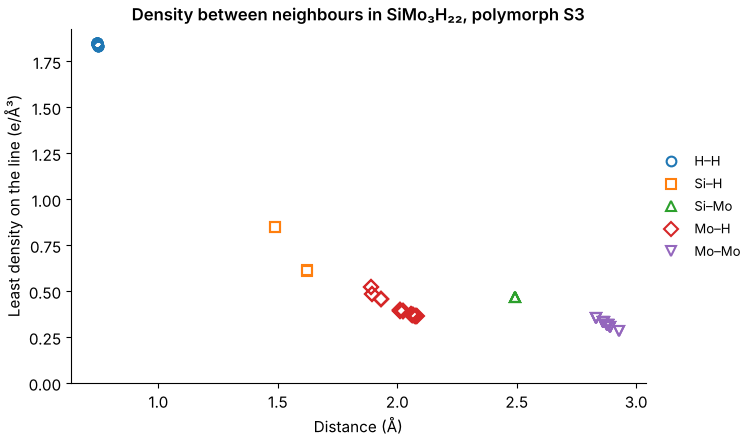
The least electron density on the straight line between each pair of neighbours, against their distance.

This is the density in e/Å³ along the densest contact of each pair of elements, against the share of the way from the first atom to the second.

| Share | H–H, 0.74 Å | Si–H, 1.49 Å | Si–Mo, 2.49 Å | Mo–H, 1.89 Å | Mo–Mo, 2.83 Å |
| --- | --- | --- | --- | --- | --- |
| 0.15 | 2.39 | 43.3 | 8.18 | 49.6 | 9.55 |
| 0.20 | 2.23 | 19.9 | 2.03 | 13.5 | 5.32 |
| 0.25 | 2.1 | 8.45 | 0.803 | 7.73 | 2.7 |
| 0.30 | 2 | 3.64 | 0.584 | 5.34 | 1.3 |
| 0.35 | 1.93 | 1.77 | 0.531 | 3.44 | 0.69 |
| 0.40 | 1.88 | 1.1 | 0.495 | 2.1 | 0.453 |
| 0.45 | 1.86 | 0.889 | 0.471 | 1.29 | 0.37 |
| 0.50 | 1.85 | 0.85 | 0.471 | 0.845 | 0.355 |
| 0.55 | 1.86 | 0.871 | 0.526 | 0.621 | 0.385 |
| 0.60 | 1.89 | 0.919 | 0.709 | 0.533 | 0.485 |
| 0.65 | 1.93 | 0.989 | 1.17 | 0.526 | 0.745 |
| 0.70 | 2 | 1.09 | 2.16 | 0.58 | 1.38 |
| 0.75 | 2.1 | 1.22 | 4.06 | 0.693 | 2.82 |
| 0.80 | 2.23 | 1.38 | 6.87 | 0.873 | 5.48 |
| 0.85 | 2.39 | 1.61 | 14 | 1.13 | 9.69 |

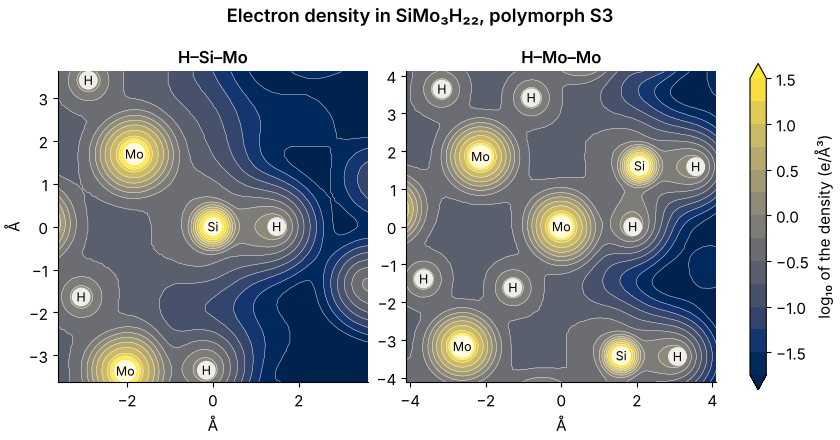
The density of all electrons in planes through H–Si–Mo and H–Mo–Mo, with contours a quarter of a decade apart. Atoms within 0.35 Å of a plane are labelled.

The electron localisation function, ELF, is near 1 where electrons pair, 0.5 in a uniform gas, and near 0 between closed shells. It was found from the smooth valence orbitals on a grid of 18×30×224 points, so it is only qualitative near a nucleus, and means nothing inside the cores. These are its values along the same lines.

| Share | H–H | Si–H | Si–Mo | Mo–H | Mo–Mo |
| --- | --- | --- | --- | --- | --- |
| 0.25 | 1.00 | 0.50 | 0.68 | 0.81 | 0.71 |
| 0.30 | 1.00 | 0.72 | 0.75 | 0.81 | 0.49 |
| 0.35 | 1.00 | 0.86 | 0.77 | 0.76 | 0.29 |
| 0.40 | 1.00 | 0.93 | 0.72 | 0.64 | 0.24 |
| 0.45 | 1.00 | 0.97 | 0.58 | 0.47 | 0.30 |
| 0.50 | 1.00 | 0.98 | 0.40 | 0.31 | 0.36 |
| 0.55 | 1.00 | 0.99 | 0.27 | 0.23 | 0.34 |
| 0.60 | 1.00 | 0.99 | 0.26 | 0.28 | 0.31 |
| 0.65 | 1.00 | 1.00 | 0.40 | 0.44 | 0.37 |
| 0.70 | 1.00 | 1.00 | 0.62 | 0.69 | 0.57 |
| 0.75 | 1.00 | 1.00 | 0.76 | 0.89 | 0.75 |

| Pair | Mean ELF where the density is least |
| --- | --- |
| H–H | 1.00 |
| Si–H | 0.93 |
| Si–Mo | 0.47 |
| Mo–H | 0.24 |
| Mo–Mo | 0.33 |

Only the outer shell of Si counts in this ELF, which raises it beside that element even where a bond is ionic. A high value there doesn't show covalent bonding.

Its maxima above 0.6 that lie over 0.45 Å from every nucleus mark bonding pairs, lone pairs, or the closed outer shell of an anion or a cation. One this close to a heavy atom can lie inside its core. In a void with almost no density the function is unreliable. Those over 0.5 Å beyond the nearest atom's covalent radius aren't listed. This is the highest beside each site.

| Nearest site | ELF | Fractional position | Distance (Å) | Next nearest | Its distance (Å) |
| --- | --- | --- | --- | --- | --- |
| H12 | 1.00 | 0.611 0.133 0.545 | 0.46 | H17 | 0.65 |
| H35 | 1.00 | 0.611 0.133 0.214 | 0.46 | H33 | 0.50 |
| H32 | 1.00 | 0.611 0.100 0.786 | 0.48 | H40 | 0.50 |
| H22 | 1.00 | 0.611 0.533 0.679 | 0.46 | H28 | 0.63 |
| H28 | 1.00 | 0.611 0.500 0.674 | 0.51 | H22 | 0.62 |
| H14 | 1.00 | 0.556 0.633 0.321 | 0.54 | H9 | 0.74 |
| H9 | 1.00 | 0.556 0.633 0.330 | 0.54 | H14 | 0.56 |
| H17 | 1.00 | 0.611 0.067 0.545 | 0.48 | H12 | 0.53 |
| H40 | 1.00 | 0.611 0.033 0.777 | 0.45 | H32 | 0.48 |
| H41 | 1.00 | 0.667 0.533 0.170 | 0.45 | H27 | 0.48 |
| H33 | 1.00 | 0.667 0.133 0.214 | 0.46 | H35 | 0.54 |
| H11 | 1.00 | 0.500 0.133 0.460 | 0.46 | H18 | 0.60 |
| H18 | 1.00 | 0.500 0.100 0.460 | 0.47 | H11 | 0.47 |

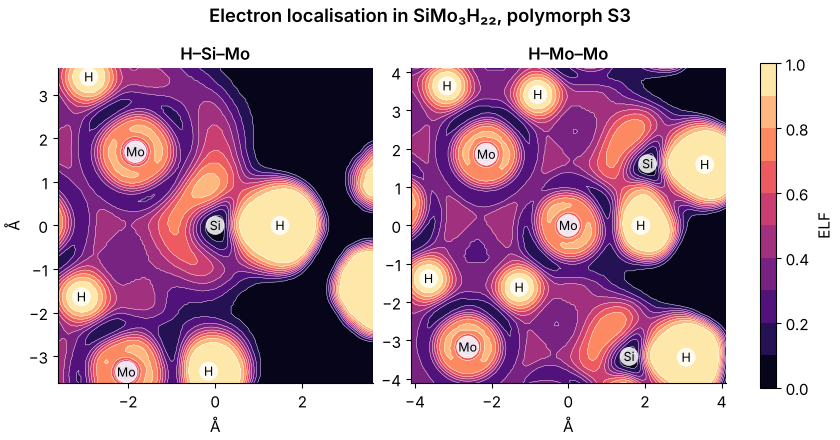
The electron localisation function of the valence electrons in planes through H–Si–Mo and H–Mo–Mo. Atoms within 0.35 Å of a plane are labelled, and values inside their cores mean nothing. Any specks or ragged edges where the density is low are numerical noise.

VASP averages an electron's electrostatic energy in the smooth density over a small sphere round each nucleus. Between atoms of one element, a lower energy tends to bind the core electrons more tightly. It isn't a core level, which also feels exchange and correlation, and the true shape of the atom's own shells inside its sphere. So calculated core levels can split by more or less. These are VASP's values in eV, with the atoms in order of atomic number.

```
 average (electrostatic) potential at core
       1 -37.5312       2 -36.7206       3 -37.5323       4 -36.7166       5 -36.5125
       6 -37.3843       7 -36.4989       8 -37.3845       9 -36.2946      10 -36.2858
      11 -36.2977      12 -36.2301      13 -36.2241      14 -36.2976      15 -36.2826
      16 -36.2262      17 -36.2329      18 -36.2942      19 -36.2970      20 -36.2874
      21 -36.2548      22 -36.2630      23 -36.2712      24 -36.2647      25 -36.2370
      26 -36.3068      27 -36.2787      28 -36.2622      29 -36.2712      30 -36.3075
      31 -36.2562      32 -36.2842      33 -36.1762      34 -36.2657      35 -36.1690
      36 -36.2387      37 -36.3061      38 -36.3226      39 -36.2885      40 -36.2816
      41 -36.3019      42 -36.2964      43 -35.8747      44 -35.8994      45 -91.8537
      46 -91.8491      47-112.4580      48-112.9042      49-112.5343      50-112.5340
      51-112.9038      52-112.3708
```

| Site | Energy at the core (eV) | Below the element's mean (eV) | Madelung potential of the Bader charges (V) | Of the nominal charges (V) |
| --- | --- | --- | --- | --- |
| Si1 | -91.854 | 0.00 | -4.20 | +735.38 |
| Si2 | -91.849 | 0.00 | -4.15 | +741.15 |
| Mo1 | -112.458 | -0.16 | +7.78 | +1166.81 |
| Mo2 | -112.904 | +0.29 | +3.28 | +1022.53 |
| Mo3 | -112.534 | -0.08 | +7.83 | +1024.41 |
| Mo4 | -112.534 | -0.08 | +7.87 | +1027.72 |
| Mo5 | -112.904 | +0.29 | +3.26 | +1019.29 |
| Mo6 | -112.371 | -0.25 | +7.85 | +1165.28 |
| H1 | -37.531 | +1.14 | +19.73 | +1213.11 |
| H2 | -36.721 | +0.33 | +13.04 | +968.99 |
| H3 | -37.532 | +1.14 | +19.74 | +1214.83 |
| H4 | -36.717 | +0.33 | +12.98 | +964.30 |
| H5 | -36.513 | +0.12 | +11.75 | +793.37 |
| H6 | -37.384 | +0.99 | +18.81 | +1212.21 |
| H7 | -36.499 | +0.11 | +11.65 | +787.48 |
| H8 | -37.385 | +0.99 | +18.83 | +1213.87 |
| H9 | -36.295 | -0.10 | -4.18 | -577.36 |
| H10 | -36.286 | -0.11 | -3.95 | -765.26 |
| H11 | -36.298 | -0.09 | -4.27 | -832.98 |
| H12 | -36.230 | -0.16 | – | -844.25 |
| H13 | -36.224 | -0.17 | -4.00 | -857.33 |
| H14 | -36.298 | -0.09 | -3.98 | -537.62 |
| H15 | -36.283 | -0.11 | -4.42 | -785.81 |
| H16 | -36.226 | -0.16 | -4.26 | -858.02 |
| H17 | -36.233 | -0.16 | – | -830.83 |
| H18 | -36.294 | -0.10 | -3.95 | -843.28 |
| H19 | -36.297 | -0.09 | -4.50 | -698.54 |
| H20 | -36.287 | -0.10 | -4.07 | -778.41 |
| H21 | -36.255 | -0.14 | – | -201.11 |
| H22 | -36.263 | -0.13 | -4.24 | -512.29 |
| H23 | -36.271 | -0.12 | -4.24 | -669.65 |
| H24 | -36.265 | -0.13 | -4.09 | -189.18 |
| H25 | -36.237 | -0.15 | -4.43 | -420.57 |
| H26 | -36.307 | -0.08 | -4.33 | -371.70 |
| H27 | -36.279 | -0.11 | -3.15 | +277.35 |
| H28 | -36.262 | -0.13 | -4.30 | -560.19 |
| H29 | -36.271 | -0.12 | -3.94 | -707.98 |
| H30 | -36.307 | -0.08 | -3.02 | +282.19 |
| H31 | -36.256 | -0.13 | – | -128.98 |
| H32 | -36.284 | -0.11 | -4.27 | +50.33 |
| H33 | -36.176 | -0.21 | -4.24 | +82.62 |
| H34 | -36.266 | -0.13 | -4.37 | -127.42 |
| H35 | -36.169 | -0.22 | -4.24 | -24.86 |
| H36 | -36.239 | -0.15 | -4.15 | -363.07 |
| H37 | -36.306 | -0.09 | -3.81 | -417.84 |
| H38 | -36.323 | -0.07 | -2.62 | +370.01 |
| H39 | -36.288 | -0.10 | – | -796.20 |
| H40 | -36.282 | -0.11 | -4.61 | -28.48 |
| H41 | -36.302 | -0.09 | -2.16 | +392.16 |
| H42 | -36.296 | -0.09 | -3.95 | -672.73 |
| H43 | -35.875 | -0.52 | +7.34 | +496.22 |
| H44 | -35.899 | -0.49 | +7.20 | +488.17 |

The Madelung potentials are Ewald sums over point charges at the other nuclei. A higher one binds electrons more tightly, but it leaves out the atom's own charge and the shapes of its neighbours, so it need not follow small shifts. Their energy, E = ½ Σ qV, is -0.58 eV per atom with the Bader charges and 471.70 with the nominal ones.

## Powder patterns and thermal motion of polymorph S3

DFT here is VASP in r²SCAN+rVV10.

The phonons here are calculated in the learned interatomic potential that was used for the structure search.

A powder pattern is how a laboratory would recognise the phase. The lines' places follow from the cell by Bragg's law, λ = 2d sin θ, and their strengths from the structure factor F = Σ f·exp(−2π² g·U·g)·exp(2πi g·r), summed over the atoms. Here g is the reciprocal vector of length 1/d, r an atom's place, U its tensor of mean square displacements, and f its scattering strength. For X-rays f starts at the atomic number and falls with sin θ/λ, and for neutrons it's a fixed length, which doesn't grow with the atomic number. Both come from standard tables for neutral, natural atoms. The wavelength is set to λ = 1.5406 Å (copper Kα₁) throughout.

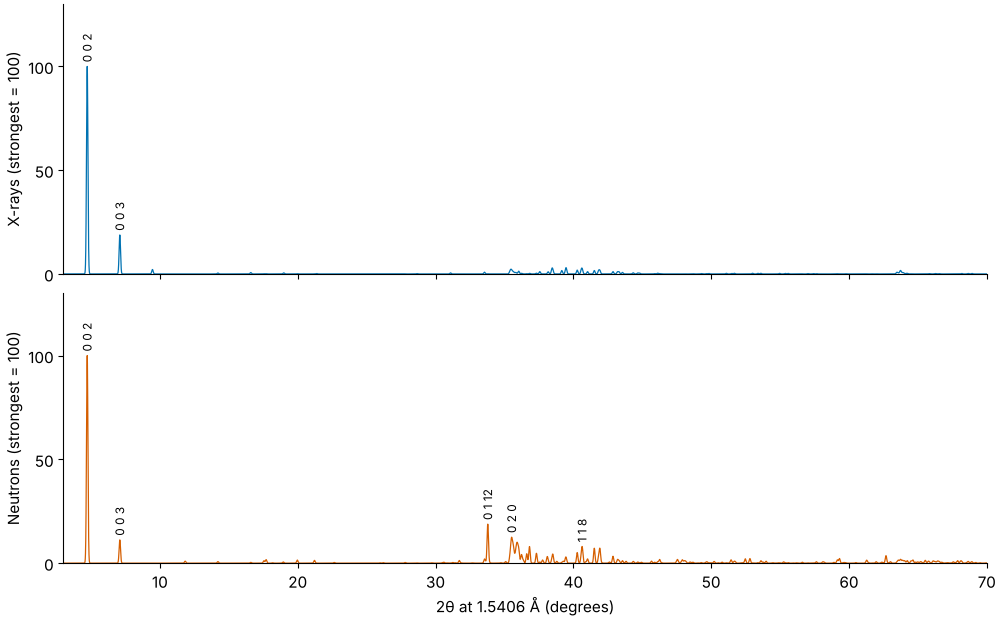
The calculated powder pattern of S3, for X-rays (top) and neutrons (bottom). Lines are given a full width of 0.12°, and some strong peaks are labelled, in the conventional cell of S3, by the reflection that adds the most at their top.

### Polymorph S3

DFT's static cell, in P1, has a = 2.930, b = 5.051 and c = 37.369 Å, with α = 90.0°, β = 90.7° and γ = 90.0°. No thermal expansion could be calculated for it, so that cell is used, and a warm sample's lines would shift.

Its harmonic phonons in the learned potential aren't all real as interpolated, so no thermal factors are applied, and the lines at high angles are too strong.

#### The strongest X-ray line, worked through

For 0 0 2, d = 18.6830 Å, so 2θ = 4.73° and sin θ/λ = 0.0268 per Å. Each element's sum is over its atoms in the calculated cell of 52, and holds their phases.

| Element | f (electrons) | Sum, real part | Imaginary part |
| --- | --- | --- | --- |
| H | 0.99 | −3.765 | 0.130 |
| Si | 13.83 | 0.305 | −0.015 |
| Mo | 41.68 | 4.840 | −0.240 |

Adding f times each sum gives |F| = 202.5 electrons. The line's strength is |F|² times the number of equivalent reflections, 2, times the Lorentz and polarisation factor (1 + cos²2θ)/(sin²θ·cos θ) = 1173.5. Neutrons have the same form without the factor 1 + cos²2θ.

#### Lines

From 2θ = 3.1° to 70°, 60 distinct reflections reach 1% of the strongest for X-rays or for neutrons. Reflections that overlap are listed apart.

| h k l | d (Å) | 2θ (°) | Equivalents | X-ray F (electrons) | X-ray strength (strongest = 100) | Neutron F (fm) | Neutron strength (strongest = 100) |
| --- | --- | --- | --- | --- | --- | --- | --- |
| 0 0 2 | 18.6830 | 4.73 | 2 | 202.5 | 100.0 | 47.9 | 100.0 |
| 0 0 3 | 12.4553 | 7.09 | 2 | 131.9 | 18.8 | 24.0 | 11.2 |
| 0 0 4 | 9.3415 | 9.46 | 2 | 59.4 | 2.1 | 1.9 | 0.0 |
| 0 1 0 | 5.0506 | 17.55 | 2 | 23.4 | 0.1 | 18.9 | 1.1 |
| 0 0 14 | 2.6690 | 33.55 | 2 | 138.3 | 0.8 | 44.2 | 1.8 |
| 0 1 −12 | 2.6511 | 33.78 | 2 | 27.8 | 0.0 | 101.6 | 9.5 |
| 0 1 12 | 2.6500 | 33.80 | 2 | 28.0 | 0.0 | 102.0 | 9.5 |
| 1 −1 0 | 2.5342 | 35.39 | 2 | 111.2 | 0.5 | 48.2 | 2.0 |
| 1 1 −1 | 2.5301 | 35.45 | 2 | 104.1 | 0.4 | 60.8 | 3.1 |
| 1 1 1 | 2.5264 | 35.50 | 2 | 101.7 | 0.4 | 43.1 | 1.6 |
| 0 2 0 | 2.5253 | 35.52 | 2 | 128.4 | 0.6 | 95.2 | 7.6 |
| 0 2 −1 | 2.5196 | 35.60 | 2 | 106.5 | 0.4 | 62.8 | 3.3 |
| 0 2 1 | 2.5195 | 35.61 | 2 | 106.4 | 0.4 | 61.8 | 3.2 |
| −1 1 2 | 2.5146 | 35.68 | 2 | 82.1 | 0.3 | 69.0 | 3.9 |
| 1 −1 2 | 2.5078 | 35.78 | 2 | 75.5 | 0.2 | 58.0 | 2.8 |
| 0 2 −2 | 2.5027 | 35.85 | 2 | 78.5 | 0.2 | 54.9 | 2.5 |
| 0 2 2 | 2.5024 | 35.86 | 2 | 78.2 | 0.2 | 54.4 | 2.4 |
| 0 1 −13 | 2.4986 | 35.91 | 2 | 9.6 | 0.0 | 57.9 | 2.7 |
| 0 1 13 | 2.4976 | 35.93 | 2 | 10.7 | 0.0 | 56.8 | 2.6 |
| 1 0 −8 | 2.4954 | 35.96 | 2 | 24.1 | 0.0 | 57.4 | 2.7 |
| 0 0 15 | 2.4911 | 36.03 | 2 | 172.9 | 1.1 | 76.2 | 4.7 |
| 1 1 −3 | 2.4884 | 36.06 | 2 | 57.9 | 0.1 | 43.3 | 1.5 |
| 1 1 3 | 2.4780 | 36.22 | 2 | 46.3 | 0.1 | 57.2 | 2.6 |
| 1 0 8 | 2.4684 | 36.37 | 2 | 24.0 | 0.0 | 41.1 | 1.4 |
| 1 1 −4 | 2.4523 | 36.61 | 2 | 37.9 | 0.1 | 57.2 | 2.6 |
| −1 1 4 | 2.4521 | 36.62 | 2 | 39.3 | 0.1 | 49.5 | 1.9 |
| 1 −1 4 | 2.4395 | 36.81 | 2 | 41.3 | 0.1 | 73.7 | 4.2 |
| 1 1 4 | 2.4391 | 36.82 | 2 | 41.5 | 0.1 | 68.0 | 3.6 |
| 1 1 −5 | 2.4077 | 37.32 | 2 | 70.0 | 0.2 | 41.8 | 1.3 |
| −1 1 5 | 2.4074 | 37.32 | 2 | 72.8 | 0.2 | 48.5 | 1.8 |
| 1 0 −9 | 2.4074 | 37.32 | 2 | 17.1 | 0.0 | 46.2 | 1.6 |
| 1 0 9 | 2.3801 | 37.77 | 2 | 13.7 | 0.0 | 45.0 | 1.5 |
| 0 1 −14 | 2.3602 | 38.10 | 2 | 9.8 | 0.0 | 43.2 | 1.4 |
| 0 1 14 | 2.3593 | 38.11 | 2 | 9.4 | 0.0 | 46.6 | 1.6 |
| 0 0 16 | 2.3354 | 38.52 | 2 | 197.0 | 1.3 | 69.8 | 3.5 |
| 0 2 −7 | 2.2832 | 39.43 | 2 | 162.9 | 0.8 | 41.1 | 1.2 |
| 0 2 7 | 2.2823 | 39.45 | 2 | 163.3 | 0.8 | 41.4 | 1.2 |
| 1 1 −8 | 2.2374 | 40.28 | 2 | 177.6 | 0.9 | 58.3 | 2.3 |
| −1 1 8 | 2.2371 | 40.28 | 2 | 176.8 | 0.9 | 64.8 | 2.8 |
| 0 2 −8 | 2.2219 | 40.57 | 2 | 176.8 | 0.9 | 51.4 | 1.7 |
| 0 2 8 | 2.2210 | 40.59 | 2 | 177.1 | 0.9 | 49.5 | 1.6 |
| 1 −1 8 | 2.2180 | 40.64 | 2 | 178.5 | 0.9 | 68.2 | 3.0 |
| 1 1 8 | 2.2174 | 40.65 | 2 | 177.5 | 0.9 | 73.1 | 3.5 |
| 0 0 17 | 2.1980 | 41.03 | 2 | 198.0 | 1.1 | 56.2 | 2.0 |
| 1 1 −9 | 2.1734 | 41.52 | 2 | 172.2 | 0.8 | 80.4 | 4.1 |
| −1 1 9 | 2.1730 | 41.52 | 2 | 173.7 | 0.8 | 70.7 | 3.1 |
| 0 2 −9 | 2.1580 | 41.83 | 2 | 169.9 | 0.8 | 46.7 | 1.4 |
| 0 2 9 | 2.1571 | 41.85 | 2 | 169.2 | 0.8 | 49.9 | 1.5 |
| 1 −1 9 | 2.1533 | 41.92 | 2 | 166.9 | 0.8 | 74.3 | 3.4 |
| 1 1 9 | 2.1528 | 41.93 | 2 | 167.4 | 0.8 | 71.2 | 3.1 |
| 1 1 −10 | 2.1078 | 42.87 | 2 | 148.3 | 0.6 | 53.3 | 1.7 |
| −1 1 10 | 2.1074 | 42.88 | 2 | 148.3 | 0.6 | 52.6 | 1.6 |
| 0 0 18 | 2.0759 | 43.56 | 2 | 172.3 | 0.7 | 45.4 | 1.2 |
| 0 2 12 | 1.9609 | 46.26 | 2 | 58.4 | 0.1 | 49.0 | 1.3 |
| 0 2 −13 | 1.8976 | 47.90 | 2 | 41.5 | 0.0 | 50.3 | 1.2 |
| −1 2 9 | 1.7423 | 52.48 | 2 | 16.5 | 0.0 | 53.5 | 1.2 |
| 1 −2 9 | 1.7323 | 52.80 | 2 | 14.0 | 0.0 | 55.9 | 1.3 |
| 0 0 24 | 1.5569 | 59.31 | 2 | 54.0 | 0.0 | 80.0 | 2.2 |
| 0 3 −12 | 1.4812 | 62.67 | 2 | 18.4 | 0.0 | 74.6 | 1.8 |
| 0 3 12 | 1.4806 | 62.70 | 2 | 19.1 | 0.0 | 78.3 | 2.0 |

### Limits

Texture, absorption, anomalous scattering and diffuse scattering are left out. The peaks' angles have no error bar, since the learned potential's relaxed structure is too far from DFT's for their lines to be compared. No thermal factors or expansion could be calculated for S3, since too many of its interpolated phonons in the learned potential are imaginary. Ordinary hydrogen gives neutrons a large incoherent background, and the deuteride's strengths would differ.

## Optical properties of SiMo3H22 in polymorph S3

It is one ordered structure, in space group P1.

#### Set-up

The cell has 52 atoms, and these vectors in Å, which fix the axes x, y and z and all fractional coordinates: a₁ = (2.9298, -0.0002, -0.0012); a₂ = (0.0002, 5.0506, -0.0003); a₃ = (0.4675, 0.0206, 37.3657). The ground state is that of r²SCAN+rVV10 in VASP, at 600 eV on an 11×7×1 mesh, with 136 valence electrons.

```
       N       E                     dE             d eps       ncg     rms          rms(c)
DAV:   1    -0.336776140281E+03   -0.33678E+03   -0.26597E+01 15128   0.328E+01    0.164E+01
DAV:   2    -0.343717534581E+03   -0.69414E+01   -0.91653E+01 15528   0.377E+01    0.231E+01
DAV:   3    -0.325693886851E+03    0.18024E+02   -0.25740E+01 14952   0.249E+01    0.404E+00
DAV:   4    -0.327039011832E+03   -0.13451E+01   -0.37667E+00 12800   0.688E+00    0.264E+00
DAV:   5    -0.327053941953E+03   -0.14930E-01   -0.38159E-01 14472   0.289E+00    0.216E+00
DAV:   6    -0.326993966134E+03    0.59976E-01   -0.12155E-01 14936   0.225E+00    0.130E+00
DAV:   7    -0.326994545985E+03   -0.57985E-03   -0.11179E-01 14888   0.179E+00    0.620E-01
DAV:   8    -0.326992906720E+03    0.16393E-02   -0.58867E-02 15176   0.134E+00    0.482E-01
DAV:   9    -0.326989295612E+03    0.36111E-02   -0.34980E-02 14656   0.783E-01    0.310E-01
DAV:  10    -0.326988797624E+03    0.49799E-03   -0.63631E-03 14216   0.340E-01    0.224E-01
DAV:  11    -0.326988108613E+03    0.68901E-03   -0.28698E-03 15168   0.330E-01    0.161E-01
DAV:  12    -0.326987011925E+03    0.10967E-02   -0.17790E-03 14216   0.264E-01    0.639E-02
DAV:  13    -0.326986605638E+03    0.40629E-03   -0.37591E-04 14024   0.107E-01    0.466E-02
DAV:  14    -0.326986336573E+03    0.26906E-03   -0.11103E-04 11192   0.688E-02    0.374E-02
DAV:  15    -0.326985934769E+03    0.40180E-03   -0.77042E-05 11616   0.773E-02    0.285E-02
DAV:  16    -0.326984882612E+03    0.10522E-02   -0.18629E-04 13200   0.131E-01    0.388E-02
DAV:  17    -0.326984317032E+03    0.56558E-03   -0.17626E-04 11816   0.869E-02    0.409E-02
DAV:  18    -0.326983540042E+03    0.77699E-03   -0.17831E-04 13224   0.129E-01    0.228E-02
DAV:  19    -0.326983199053E+03    0.34099E-03   -0.28665E-04 11536   0.101E-01    0.188E-02
DAV:  20    -0.326982987087E+03    0.21197E-03   -0.24376E-04  9296   0.655E-02    0.181E-02
DAV:  21    -0.326982637466E+03    0.34962E-03   -0.84437E-05 10784   0.909E-02    0.211E-02
DAV:  22    -0.326982524889E+03    0.11258E-03   -0.16753E-04  9112   0.486E-02    0.220E-02
DAV:  23    -0.326982280137E+03    0.24475E-03   -0.47058E-05  9960   0.735E-02    0.187E-02
DAV:  24    -0.326982032961E+03    0.24718E-03   -0.85878E-05 10408   0.121E-01    0.197E-02
DAV:  25    -0.326982054591E+03   -0.21630E-04   -0.35736E-04  8712   0.369E-02    0.155E-02
DAV:  26    -0.326982034080E+03    0.20511E-04   -0.44572E-06  8592   0.219E-02    0.985E-03
DAV:  27    -0.326982008061E+03    0.26019E-04   -0.10730E-05  7976   0.442E-02    0.928E-03
DAV:  28    -0.326982007846E+03    0.21553E-06   -0.49368E-05  8696   0.227E-02
   1 F= -.32698201E+03 E0= -.32696703E+03  d E =-.299532E-01
```

Its density was then held while many empty bands were found on other meshes. ε₂ is the sum of the squared dipoles of all the vertical transitions at each energy, broadened by Gaussians of 0.2 eV, and ε₁ follows from it by the Kramers–Kronig relation. This treats electrons and holes as independent, so it has no excitons, no local fields and no transitions that need a phonon. These are the optical run's main settings.

```
ENCUT = 600
NBANDS = 232
ISMEAR = 0
SIGMA = 0.2
METAGGA = R2SCAN
LUSE_VDW = True
BPARAM = 11.95
CPARAM = 0.0093
ICHARG = 11
LOPTICS = True
OMEGAMAX = 120
NEDOS = 12001
CSHIFT = 0.01
```

#### Convergence

Bands cross the Fermi level, so there is no gap, and the free electrons screen light with a plasma energy ωp, which their velocities at the Fermi level set. The run has no spin. Magnetic order or a larger cell, which it doesn't allow, could open a gap. A run is complete up to its top band's lowest level, measured from the Fermi level, and VASP rounds the number of bands up to suit its processors.

On the 12×7×2 mesh VASP gives this tensor of ωp², in eV²:

```
 plasma frequency squared (from intraband transitions)
       3.606      -0.001      -0.001
      -0.001       2.509      -0.000
      -0.001      -0.000       0.000
```

On the 13×8×2 mesh VASP gives this tensor of ωp², in eV²:

```
 plasma frequency squared (from intraband transitions)
       3.571      -0.001      -0.001
      -0.001       2.048      -0.000
      -0.001      -0.000       0.000
```

On the 14×8×2 mesh VASP gives this tensor of ωp², in eV²:

```
 plasma frequency squared (from intraband transitions)
       3.288      -0.001      -0.001
      -0.001       2.244      -0.000
      -0.001      -0.000       0.000
```

| Mesh | Distinct points | Bands | Complete to (eV) | ωp² along x (eV²) | Along y | Along z |
| --- | --- | --- | --- | --- | --- | --- |
| 12×7×2 | 86 | 240 | 23.91 | 3.61 | 2.51 | 0.00 |
| 13×8×2 | 106 | 240 | 23.93 | 3.57 | 2.05 | 0.00 |
| 14×8×2 | 116 | 240 | 23.93 | 3.29 | 2.24 | 0.00 |

A metal's sums are rough, so the meshes are averaged. The free electrons add −ωp² / (ω (ω + iγ)) to the tensor, with an assumed damping γ of 0.1 eV. VASP's mean ωp² is 1.918 eV², whose root is 1.39 eV. That is rough, and its filling is smeared by 0.2 eV. The calculation of the carriers, which interpolates the bands to a far denser mesh, gave principal plasma energies of under 0.01, 1.324 and 1.603 eV. Those are used from here on, along their own axes: under 0.01 eV along (0.00, 0.00, 1.00), 1.324 eV along (0.00, 1.00, 0.00) and 1.603 eV along (1.00, 0.00, 0.00).

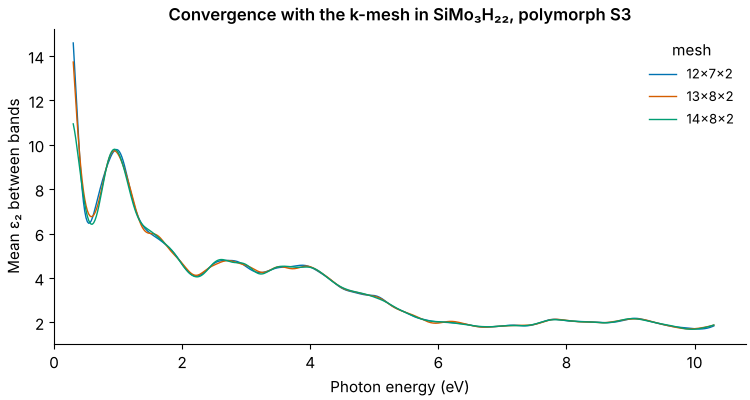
The mean ε₂ of transitions between bands on each k-mesh, as calculated, with no shift and no further smoothing.

#### The spectrum

 These are rows of VASP's imaginary part, every 0.1 eV and then every 0.5, on the 14×8×2 mesh, which has only the transitions between bands.

```
  frequency dependent IMAGINARY DIELECTRIC FUNCTION (independent particle, no local field effects) density-density
     E(ev)      X         Y         Z
    0.100000    9.304897   11.134049    0.180114
    0.200000   15.632601   16.342077    0.417778
    0.300000   16.975768   15.079259    0.785854
    0.400000   14.317026   11.048582    1.463958
    0.500000   10.689379    7.765857    2.627842
    0.600000    8.361327    6.733525    4.171466
    0.700000    7.883728    8.045556    5.802363
    0.800000    8.620010   10.364985    7.181712
    0.900000    9.577295   11.644294    7.873878
    1.000000   10.022921   11.183536    7.771706
    1.100000    9.453292    9.772365    7.293099
    1.200000    7.982342    8.329306    6.816924
    1.300000    6.550285    7.351916    6.492822
    1.400000    5.771496    6.789766    6.467325
    1.500000    5.391223    6.201733    6.790619
    1.600000    5.050853    5.485828    7.154579
    1.700000    4.737249    5.098965    7.074731
    1.800000    4.498427    5.181691    6.433016
    1.900000    4.245162    5.290218    5.523296
    2.000000    3.987413    5.245603    4.578465
    2.100000    3.889715    5.205297    3.664732
    2.200000    4.046191    5.130424    3.016567
    2.300000    4.429972    5.042529    2.866335
    2.400000    4.893557    5.191038    3.067987
    2.500000    5.194703    5.541852    3.338813
    2.600000    5.200346    5.702366    3.587945
    2.700000    5.010959    5.434053    3.896771
    2.800000    4.840696    4.907836    4.359593
    2.900000    4.810851    4.461817    4.785229
    3.000000    4.825542    4.214694    4.764154
    3.100000    4.725875    4.081638    4.313308
    3.200000    4.614881    4.101631    3.862133
    3.300000    4.736247    4.372165    3.580618
    3.400000    5.019455    4.780029    3.367911
    3.500000    5.167729    5.103847    3.238378
    3.600000    5.088005    5.242853    3.259811
    3.700000    4.935812    5.215679    3.362296
    3.800000    4.881538    5.063664    3.501088
    3.900000    4.941996    4.802631    3.731647
    4.000000    4.999688    4.461592    3.979481
    4.100000    4.910815    4.142114    4.068979
    4.200000    4.625514    3.933808    3.967723
    4.300000    4.260602    3.764015    3.810057
    4.400000    3.953959    3.518090    3.734177
    4.500000    3.734502    3.241901    3.738287
    4.600000    3.563613    3.029755    3.774899
    4.700000    3.366230    2.888417    3.882948
    4.800000    3.116397    2.766710    4.065808
    4.900000    2.891803    2.609267    4.215377
    5.000000    2.747730    2.438731    4.236631
    5.100000    2.651346    2.332160    4.105907
    5.200000    2.565627    2.296256    3.813102
    5.300000    2.504746    2.276328    3.393184
    5.400000    2.481903    2.235992    2.980565
    5.500000    2.454085    2.154743    2.687442
    5.600000    2.362172    2.023769    2.526118
    5.700000    2.217183    1.881259    2.461430
    5.800000    2.108657    1.782770    2.412042
    5.900000    2.119518    1.732087    2.307475
    6.000000    2.243459    1.699369    2.157716
    6.100000    2.374802    1.676086    2.004720
    6.200000    2.414540    1.666258    1.887169
    6.300000    2.362434    1.659356    1.835820
    6.400000    2.262425    1.634607    1.846588
    6.500000    2.138124    1.591537    1.885991
    6.600000    2.019149    1.553968    1.925142
    6.700000    1.948442    1.535270    1.944480
    6.800000    1.933319    1.537662    1.943503
    6.900000    1.941193    1.561235    1.953248
    7.000000    1.939130    1.582475    2.005230
    7.100000    1.906882    1.568127    2.101826
    7.200000    1.839744    1.517956    2.212614
    7.300000    1.756861    1.471276    2.317544
    7.400000    1.683873    1.485787    2.426665
    7.500000    1.628973    1.598212    2.535291
    7.600000    1.597766    1.765312    2.649454
    7.700000    1.598341    1.880925    2.775617
    7.800000    1.621787    1.893429    2.852709
    7.900000    1.649535    1.846960    2.840144
    8.000000    1.664770    1.794827    2.794875
    8.100000    1.652196    1.757796    2.765470
    8.200000    1.606826    1.758897    2.742467
    8.300000    1.553548    1.809674    2.712208
    8.400000    1.529828    1.877475    2.641951
    8.500000    1.539023    1.933875    2.515188
    8.600000    1.558936    1.996717    2.395215
    8.700000    1.581791    2.081055    2.351248
    8.800000    1.622663    2.173062    2.387914
    8.900000    1.698177    2.245157    2.445953
    9.000000    1.801446    2.268270    2.438814
    9.100000    1.887994    2.250839    2.338995
    9.200000    1.893415    2.219296    2.215717
    9.300000    1.806810    2.165163    2.156432
    9.400000    1.694597    2.082386    2.161003
    9.500000    1.617413    1.997745    2.158385
    9.600000    1.575189    1.925239    2.113235
    9.700000    1.535748    1.849563    2.042641
    9.800000    1.490142    1.770990    1.969836
    9.900000    1.466441    1.717424    1.913315
   10.000000    1.489846    1.708739    1.887802
   10.100000    1.558493    1.738447    1.901831
   10.200000    1.645952    1.782944    1.962314
   10.300000    1.728053    1.840955    2.079608
   10.500000    1.951110    2.179544    2.500865
   11.000000    2.887444    3.609470    3.497433
   11.500000    3.723867    4.063773    3.562740
   12.000000    2.974288    2.510264    2.541056
   12.500000    2.024325    1.958698    1.841578
   13.000000    1.429496    1.402754    1.312003
   13.500000    1.083384    1.271419    1.196697
   14.000000    1.068325    1.179352    1.118540
   14.500000    1.064790    1.081027    1.071988
   15.000000    1.027073    0.968041    0.939572
   15.500000    1.007008    0.895113    0.839087
   16.000000    0.902429    0.817858    0.808128
   16.500000    0.834668    0.830632    0.795763
   17.000000    0.804235    0.777996    0.753226
   17.500000    0.748498    0.745053    0.699290
   18.000000    0.673506    0.646413    0.647769
   18.500000    0.602818    0.597101    0.573359
   19.000000    0.517839    0.553676    0.513877
   19.500000    0.500772    0.530556    0.509024
   20.000000    0.445913    0.479020    0.463863
   20.500000    0.392706    0.429603    0.407165
   21.000000    0.357609    0.370873    0.369707
   21.500000    0.299318    0.318838    0.331494
   22.000000    0.262438    0.278371    0.303659
   22.500000    0.245307    0.247670    0.282446
   23.000000    0.242252    0.231855    0.255990
   23.500000    0.246736    0.214706    0.232652
```

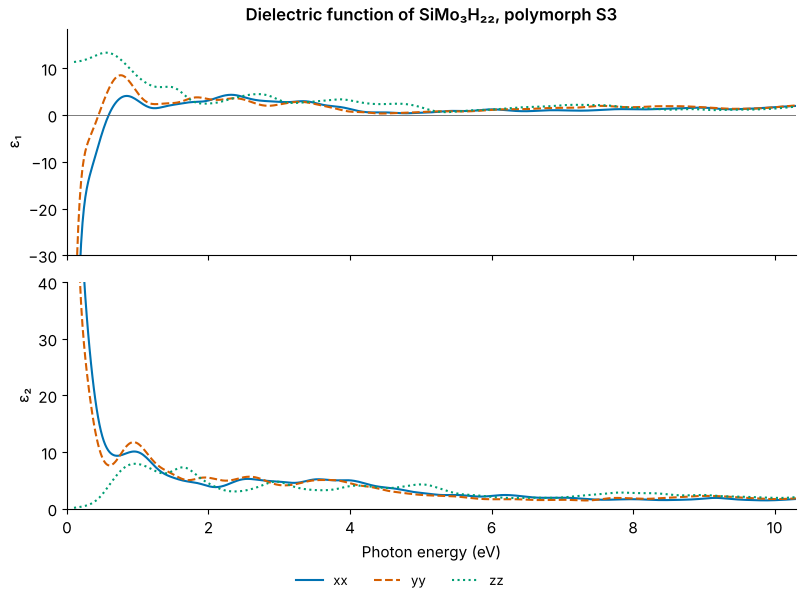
The real (top) and imaginary (bottom) diagonal parts of the dielectric tensor from independent transitions in r²SCAN+rVV10, with the free electrons' term. It is drawn from 0.1 eV, with the scales cut.

The table gives the tensor that results, in the axes above, each value as a mean over 0.02 eV. The complex index is n + ik = √ε, the absorption coefficient is α = 4πk/λ, and the reflectance face on is |(√ε − 1)/(√ε + 1)|². In the table n, k and α are those of the mean of the tensor's diagonal, and R is the mean over its three principal polarisations.

| Energy (eV) | ε₁ xx | ε₁ yy | ε₁ zz | ε₂ xx | ε₂ yy | ε₂ zz | n | k | α (1/µm) | R (%) |
| --- | --- | --- | --- | --- | --- | --- | --- | --- | --- | --- |
| 0.2 | -27.48 | -14.21 | 11.56 | 51.35 | 36.14 | 0.35 | 3.234 | 4.528 | 9.18 | 58.8 |
| 0.3 | -14.31 | -5.69 | 12.02 | 30.95 | 22.04 | 0.67 | 2.777 | 3.221 | 9.79 | 53.6 |
| 0.4 | -8.80 | -1.89 | 12.66 | 19.33 | 13.67 | 1.33 | 2.461 | 2.325 | 9.42 | 48.5 |
| 0.5 | -3.72 | 2.20 | 13.22 | 12.77 | 9.01 | 2.55 | 2.539 | 1.596 | 8.09 | 40.8 |
| 0.6 | 0.31 | 5.86 | 13.24 | 10.03 | 7.64 | 4.20 | 2.848 | 1.280 | 7.78 | 35.6 |
| 0.7 | 2.82 | 8.11 | 12.55 | 9.35 | 8.54 | 5.87 | 3.079 | 1.286 | 9.12 | 34.9 |
| 0.8 | 3.96 | 8.33 | 11.28 | 9.59 | 10.37 | 7.15 | 3.149 | 1.435 | 11.64 | 35.8 |
| 0.9 | 3.91 | 6.81 | 9.72 | 10.02 | 11.63 | 7.83 | 3.064 | 1.604 | 14.63 | 36.6 |
| 1.0 | 3.07 | 4.68 | 8.22 | 10.01 | 11.51 | 7.90 | 2.871 | 1.708 | 17.31 | 36.6 |
| 1.1 | 2.07 | 3.06 | 7.03 | 9.28 | 10.29 | 7.55 | 2.642 | 1.711 | 19.07 | 35.6 |
| 1.2 | 1.49 | 2.37 | 6.24 | 8.03 | 8.73 | 6.97 | 2.446 | 1.617 | 19.67 | 33.6 |
| 1.3 | 1.53 | 2.35 | 5.95 | 6.82 | 7.51 | 6.40 | 2.337 | 1.478 | 19.47 | 30.9 |
| 1.4 | 1.87 | 2.48 | 6.03 | 6.01 | 6.73 | 6.25 | 2.310 | 1.370 | 19.44 | 29.0 |
| 1.5 | 2.17 | 2.55 | 5.90 | 5.50 | 6.07 | 6.71 | 2.300 | 1.325 | 20.14 | 27.9 |
| 1.6 | 2.41 | 2.80 | 5.05 | 5.10 | 5.41 | 7.25 | 2.265 | 1.307 | 21.20 | 26.8 |
| 1.7 | 2.65 | 3.32 | 3.76 | 4.82 | 5.05 | 7.12 | 2.210 | 1.282 | 22.09 | 25.8 |
| 1.8 | 2.78 | 3.73 | 2.78 | 4.63 | 5.19 | 6.27 | 2.155 | 1.244 | 22.70 | 25.1 |
| 1.9 | 2.85 | 3.69 | 2.44 | 4.35 | 5.47 | 5.28 | 2.103 | 1.196 | 23.03 | 24.0 |
| 2.0 | 3.10 | 3.39 | 2.44 | 3.98 | 5.47 | 4.49 | 2.061 | 1.128 | 22.86 | 22.5 |
| 2.1 | 3.58 | 3.22 | 2.59 | 3.81 | 5.22 | 3.85 | 2.055 | 1.045 | 22.24 | 21.2 |
| 2.2 | 4.06 | 3.31 | 2.92 | 3.99 | 4.99 | 3.35 | 2.095 | 0.980 | 21.86 | 20.5 |
| 2.3 | 4.30 | 3.50 | 3.36 | 4.43 | 4.99 | 3.09 | 2.158 | 0.967 | 22.54 | 20.8 |
| 2.4 | 4.20 | 3.55 | 3.76 | 4.93 | 5.26 | 3.06 | 2.201 | 1.003 | 24.39 | 21.7 |
| 2.5 | 3.82 | 3.29 | 4.11 | 5.23 | 5.56 | 3.18 | 2.203 | 1.056 | 26.76 | 22.7 |
| 2.6 | 3.41 | 2.80 | 4.36 | 5.24 | 5.65 | 3.44 | 2.175 | 1.099 | 28.96 | 23.3 |
| 2.7 | 3.13 | 2.30 | 4.46 | 5.10 | 5.43 | 3.84 | 2.134 | 1.123 | 30.73 | 23.5 |
| 2.8 | 2.98 | 1.99 | 4.33 | 4.95 | 4.97 | 4.32 | 2.094 | 1.134 | 32.18 | 23.4 |
| 2.9 | 2.89 | 2.01 | 3.86 | 4.85 | 4.48 | 4.72 | 2.054 | 1.140 | 33.51 | 23.0 |
| 3.0 | 2.80 | 2.24 | 3.20 | 4.77 | 4.18 | 4.74 | 2.010 | 1.136 | 34.54 | 22.4 |
| 3.1 | 2.75 | 2.53 | 2.71 | 4.65 | 4.13 | 4.37 | 1.973 | 1.111 | 34.90 | 21.6 |
| 3.2 | 2.81 | 2.74 | 2.57 | 4.56 | 4.26 | 3.91 | 1.967 | 1.079 | 35.00 | 21.0 |
| 3.3 | 2.93 | 2.80 | 2.63 | 4.67 | 4.53 | 3.59 | 1.985 | 1.073 | 35.90 | 21.0 |
| 3.4 | 2.89 | 2.66 | 2.75 | 4.95 | 4.83 | 3.40 | 1.995 | 1.101 | 37.95 | 21.5 |
| 3.5 | 2.59 | 2.36 | 2.88 | 5.17 | 5.02 | 3.30 | 1.976 | 1.138 | 40.35 | 22.1 |
| 3.6 | 2.22 | 2.04 | 3.03 | 5.18 | 5.07 | 3.26 | 1.942 | 1.160 | 42.32 | 22.4 |
| 3.7 | 1.97 | 1.72 | 3.18 | 5.07 | 5.07 | 3.30 | 1.913 | 1.171 | 43.93 | 22.7 |
| 3.8 | 1.81 | 1.35 | 3.32 | 5.01 | 5.02 | 3.46 | 1.891 | 1.189 | 45.81 | 23.2 |
| 3.9 | 1.60 | 0.97 | 3.32 | 5.03 | 4.82 | 3.74 | 1.858 | 1.219 | 48.20 | 23.8 |
| 4.0 | 1.27 | 0.72 | 3.12 | 5.01 | 4.49 | 3.99 | 1.804 | 1.246 | 50.52 | 24.2 |
| 4.1 | 0.91 | 0.63 | 2.82 | 4.82 | 4.18 | 4.08 | 1.739 | 1.254 | 52.12 | 24.2 |
| 4.2 | 0.65 | 0.58 | 2.56 | 4.50 | 4.00 | 4.02 | 1.676 | 1.245 | 52.99 | 23.8 |
| 4.3 | 0.55 | 0.45 | 2.39 | 4.16 | 3.82 | 3.89 | 1.619 | 1.223 | 53.28 | 23.3 |
| 4.4 | 0.55 | 0.32 | 2.32 | 3.91 | 3.55 | 3.75 | 1.573 | 1.188 | 52.99 | 22.6 |
| 4.5 | 0.54 | 0.32 | 2.34 | 3.75 | 3.25 | 3.66 | 1.545 | 1.150 | 52.45 | 21.8 |
| 4.6 | 0.48 | 0.38 | 2.40 | 3.61 | 3.03 | 3.68 | 1.532 | 1.123 | 52.34 | 21.3 |
| 4.7 | 0.39 | 0.43 | 2.41 | 3.42 | 2.87 | 3.81 | 1.519 | 1.109 | 52.82 | 21.0 |
| 4.8 | 0.36 | 0.48 | 2.30 | 3.18 | 2.71 | 4.01 | 1.501 | 1.099 | 53.47 | 20.6 |
| 4.9 | 0.41 | 0.54 | 2.05 | 2.95 | 2.56 | 4.20 | 1.481 | 1.092 | 54.25 | 20.1 |
| 5.0 | 0.48 | 0.62 | 1.66 | 2.80 | 2.44 | 4.29 | 1.455 | 1.092 | 55.36 | 19.7 |
| 5.1 | 0.53 | 0.70 | 1.19 | 2.66 | 2.37 | 4.18 | 1.412 | 1.088 | 56.22 | 19.3 |
| 5.2 | 0.62 | 0.76 | 0.81 | 2.51 | 2.32 | 3.85 | 1.363 | 1.062 | 55.97 | 18.5 |
| 5.3 | 0.75 | 0.79 | 0.63 | 2.42 | 2.28 | 3.43 | 1.327 | 1.020 | 54.80 | 17.6 |
| 5.4 | 0.85 | 0.78 | 0.62 | 2.41 | 2.24 | 3.03 | 1.308 | 0.979 | 53.60 | 16.7 |
| 5.5 | 0.87 | 0.75 | 0.72 | 2.43 | 2.16 | 2.72 | 1.292 | 0.943 | 52.56 | 15.8 |
| 5.6 | 0.84 | 0.74 | 0.87 | 2.37 | 2.03 | 2.53 | 1.278 | 0.904 | 51.31 | 14.9 |
| 5.7 | 0.86 | 0.78 | 0.98 | 2.25 | 1.89 | 2.44 | 1.272 | 0.862 | 49.83 | 13.8 |
| 5.8 | 0.97 | 0.87 | 1.02 | 2.16 | 1.78 | 2.36 | 1.276 | 0.821 | 48.28 | 12.8 |
| 5.9 | 1.11 | 0.98 | 1.05 | 2.16 | 1.70 | 2.22 | 1.291 | 0.786 | 47.00 | 11.9 |
| 6.0 | 1.19 | 1.08 | 1.14 | 2.27 | 1.67 | 2.09 | 1.313 | 0.765 | 46.53 | 11.5 |
| 6.1 | 1.15 | 1.16 | 1.25 | 2.38 | 1.67 | 1.99 | 1.328 | 0.759 | 46.93 | 11.4 |
| 6.2 | 1.02 | 1.21 | 1.36 | 2.42 | 1.68 | 1.92 | 1.330 | 0.755 | 47.45 | 11.3 |
| 6.3 | 0.90 | 1.23 | 1.49 | 2.37 | 1.68 | 1.88 | 1.327 | 0.745 | 47.57 | 11.2 |
| 6.4 | 0.82 | 1.24 | 1.61 | 2.25 | 1.66 | 1.89 | 1.324 | 0.729 | 47.32 | 11.0 |
| 6.5 | 0.80 | 1.26 | 1.68 | 2.11 | 1.60 | 1.92 | 1.323 | 0.708 | 46.66 | 10.6 |
| 6.6 | 0.86 | 1.33 | 1.73 | 1.99 | 1.54 | 1.94 | 1.332 | 0.684 | 45.78 | 10.1 |
| 6.7 | 0.95 | 1.41 | 1.78 | 1.93 | 1.53 | 1.93 | 1.350 | 0.666 | 45.24 | 9.8 |
| 6.8 | 1.00 | 1.48 | 1.85 | 1.94 | 1.55 | 1.92 | 1.369 | 0.658 | 45.32 | 9.7 |
| 6.9 | 1.01 | 1.51 | 1.95 | 1.95 | 1.57 | 1.93 | 1.386 | 0.656 | 45.84 | 9.8 |
| 7.0 | 0.99 | 1.52 | 2.06 | 1.95 | 1.58 | 1.99 | 1.399 | 0.657 | 46.64 | 10.0 |
| 7.1 | 0.95 | 1.53 | 2.15 | 1.92 | 1.56 | 2.10 | 1.407 | 0.661 | 47.58 | 10.1 |
| 7.2 | 0.92 | 1.56 | 2.17 | 1.86 | 1.51 | 2.23 | 1.410 | 0.661 | 48.24 | 10.2 |
| 7.3 | 0.92 | 1.66 | 2.16 | 1.76 | 1.46 | 2.34 | 1.417 | 0.655 | 48.43 | 10.0 |
| 7.4 | 0.96 | 1.80 | 2.13 | 1.67 | 1.48 | 2.44 | 1.434 | 0.650 | 48.77 | 10.0 |
| 7.5 | 1.04 | 1.92 | 2.10 | 1.61 | 1.60 | 2.53 | 1.456 | 0.657 | 49.96 | 10.2 |
| 7.6 | 1.13 | 1.93 | 2.06 | 1.58 | 1.77 | 2.65 | 1.473 | 0.678 | 52.26 | 10.5 |
| 7.7 | 1.20 | 1.85 | 1.97 | 1.60 | 1.88 | 2.78 | 1.474 | 0.708 | 55.25 | 11.0 |
| 7.8 | 1.24 | 1.74 | 1.79 | 1.64 | 1.91 | 2.85 | 1.458 | 0.731 | 57.83 | 11.3 |
| 7.9 | 1.24 | 1.68 | 1.63 | 1.67 | 1.86 | 2.82 | 1.436 | 0.738 | 59.13 | 11.3 |
| 8.0 | 1.22 | 1.66 | 1.54 | 1.68 | 1.81 | 2.76 | 1.420 | 0.734 | 59.51 | 11.1 |
| 8.1 | 1.20 | 1.70 | 1.49 | 1.66 | 1.76 | 2.75 | 1.412 | 0.727 | 59.72 | 11.0 |
| 8.2 | 1.20 | 1.77 | 1.41 | 1.61 | 1.75 | 2.75 | 1.409 | 0.723 | 60.05 | 10.9 |
| 8.3 | 1.24 | 1.84 | 1.30 | 1.55 | 1.79 | 2.73 | 1.407 | 0.720 | 60.59 | 10.9 |
| 8.4 | 1.31 | 1.87 | 1.18 | 1.53 | 1.87 | 2.65 | 1.403 | 0.718 | 61.14 | 10.9 |
| 8.5 | 1.37 | 1.88 | 1.12 | 1.53 | 1.94 | 2.52 | 1.402 | 0.712 | 61.35 | 10.9 |
| 8.6 | 1.42 | 1.88 | 1.15 | 1.55 | 2.01 | 2.40 | 1.408 | 0.706 | 61.55 | 10.8 |
| 8.7 | 1.47 | 1.86 | 1.21 | 1.58 | 2.09 | 2.36 | 1.419 | 0.708 | 62.41 | 10.8 |
| 8.8 | 1.51 | 1.81 | 1.25 | 1.62 | 2.17 | 2.38 | 1.429 | 0.719 | 64.17 | 11.0 |
| 8.9 | 1.55 | 1.73 | 1.23 | 1.69 | 2.23 | 2.43 | 1.432 | 0.740 | 66.71 | 11.4 |
| 9.0 | 1.55 | 1.63 | 1.13 | 1.80 | 2.26 | 2.43 | 1.420 | 0.761 | 69.46 | 11.9 |
| 9.1 | 1.47 | 1.53 | 1.05 | 1.89 | 2.26 | 2.35 | 1.397 | 0.775 | 71.50 | 12.1 |
| 9.2 | 1.34 | 1.45 | 1.04 | 1.90 | 2.23 | 2.24 | 1.369 | 0.775 | 72.28 | 11.9 |
| 9.3 | 1.24 | 1.37 | 1.09 | 1.82 | 2.17 | 2.17 | 1.346 | 0.763 | 71.90 | 11.5 |
| 9.4 | 1.21 | 1.32 | 1.13 | 1.71 | 2.08 | 2.15 | 1.332 | 0.744 | 70.87 | 11.1 |
| 9.5 | 1.25 | 1.32 | 1.13 | 1.62 | 1.99 | 2.13 | 1.324 | 0.723 | 69.62 | 10.6 |
| 9.6 | 1.31 | 1.34 | 1.13 | 1.56 | 1.92 | 2.09 | 1.323 | 0.701 | 68.23 | 10.1 |
| 9.7 | 1.37 | 1.37 | 1.16 | 1.51 | 1.85 | 2.03 | 1.327 | 0.678 | 66.62 | 9.7 |
| 9.8 | 1.46 | 1.43 | 1.21 | 1.48 | 1.78 | 1.98 | 1.339 | 0.653 | 64.89 | 9.2 |
| 9.9 | 1.56 | 1.52 | 1.28 | 1.48 | 1.73 | 1.95 | 1.361 | 0.631 | 63.36 | 8.9 |
| 10.0 | 1.67 | 1.64 | 1.36 | 1.51 | 1.70 | 1.92 | 1.391 | 0.615 | 62.30 | 8.8 |
| 10.1 | 1.77 | 1.77 | 1.48 | 1.57 | 1.72 | 1.91 | 1.428 | 0.606 | 62.03 | 8.9 |
| 10.2 | 1.85 | 1.90 | 1.63 | 1.64 | 1.76 | 1.95 | 1.470 | 0.606 | 62.68 | 9.1 |
| 10.5 | 2.08 | 2.34 | 1.98 | 1.96 | 2.20 | 2.49 | 1.614 | 0.687 | 73.13 | 11.7 |
| 11.0 | 2.09 | 1.97 | 1.41 | 2.89 | 3.61 | 3.49 | 1.676 | 0.993 | 110.69 | 17.8 |
| 11.5 | 0.70 | 0.16 | -0.09 | 3.70 | 4.01 | 3.56 | 1.417 | 1.324 | 154.37 | 25.5 |
| 12.0 | -0.45 | -0.82 | -0.66 | 2.96 | 2.56 | 2.54 | 1.029 | 1.305 | 158.77 | 29.5 |
| 12.5 | -0.52 | -0.55 | -0.66 | 2.02 | 1.89 | 1.85 | 0.845 | 1.135 | 143.85 | 28.0 |
| 13.0 | -0.49 | -0.32 | -0.44 | 1.44 | 1.44 | 1.31 | 0.720 | 0.968 | 127.54 | 26.1 |
| 13.5 | -0.16 | -0.15 | -0.14 | 1.08 | 1.25 | 1.19 | 0.718 | 0.817 | 111.74 | 20.7 |
| 14.0 | 0.14 | -0.01 | -0.05 | 1.05 | 1.20 | 1.12 | 0.758 | 0.741 | 105.17 | 16.7 |
| 14.5 | 0.16 | -0.01 | -0.01 | 1.09 | 1.07 | 1.07 | 0.751 | 0.717 | 105.41 | 16.2 |
| 15.0 | 0.17 | 0.07 | 0.00 | 1.03 | 0.96 | 0.94 | 0.728 | 0.672 | 102.17 | 15.4 |
| 15.5 | 0.17 | 0.09 | 0.08 | 0.98 | 0.90 | 0.85 | 0.718 | 0.635 | 99.70 | 14.5 |
| 16.0 | 0.18 | 0.18 | 0.18 | 0.92 | 0.82 | 0.80 | 0.722 | 0.587 | 95.23 | 12.8 |
| 16.5 | 0.19 | 0.22 | 0.20 | 0.84 | 0.82 | 0.80 | 0.722 | 0.565 | 94.48 | 12.1 |
| 17.0 | 0.21 | 0.21 | 0.18 | 0.80 | 0.79 | 0.76 | 0.709 | 0.551 | 94.92 | 12.0 |
| 17.5 | 0.19 | 0.20 | 0.19 | 0.76 | 0.74 | 0.70 | 0.689 | 0.532 | 94.32 | 12.1 |
| 18.0 | 0.19 | 0.20 | 0.21 | 0.67 | 0.65 | 0.65 | 0.664 | 0.493 | 90.03 | 11.8 |
| 18.5 | 0.20 | 0.24 | 0.21 | 0.59 | 0.59 | 0.57 | 0.650 | 0.451 | 84.52 | 11.2 |
| 19.0 | 0.24 | 0.27 | 0.26 | 0.53 | 0.56 | 0.52 | 0.652 | 0.413 | 79.50 | 10.1 |
| 19.5 | 0.26 | 0.27 | 0.28 | 0.49 | 0.53 | 0.51 | 0.651 | 0.392 | 77.45 | 9.6 |
| 20.0 | 0.29 | 0.27 | 0.28 | 0.44 | 0.48 | 0.46 | 0.640 | 0.359 | 72.80 | 9.2 |
| 20.5 | 0.30 | 0.28 | 0.29 | 0.40 | 0.43 | 0.41 | 0.633 | 0.326 | 67.81 | 8.7 |
| 21.0 | 0.33 | 0.30 | 0.33 | 0.36 | 0.37 | 0.37 | 0.632 | 0.289 | 61.45 | 8.0 |
| 21.5 | 0.35 | 0.33 | 0.35 | 0.30 | 0.32 | 0.33 | 0.637 | 0.247 | 53.89 | 7.1 |
| 22.0 | 0.40 | 0.37 | 0.38 | 0.26 | 0.28 | 0.30 | 0.657 | 0.216 | 48.08 | 5.9 |
| 22.5 | 0.45 | 0.40 | 0.41 | 0.24 | 0.25 | 0.28 | 0.674 | 0.191 | 43.57 | 5.0 |
| 23.0 | 0.49 | 0.44 | 0.42 | 0.24 | 0.23 | 0.26 | 0.692 | 0.176 | 40.98 | 4.4 |
| 23.5 | 0.50 | 0.47 | 0.44 | 0.25 | 0.21 | 0.23 | 0.704 | 0.164 | 38.95 | 3.9 |

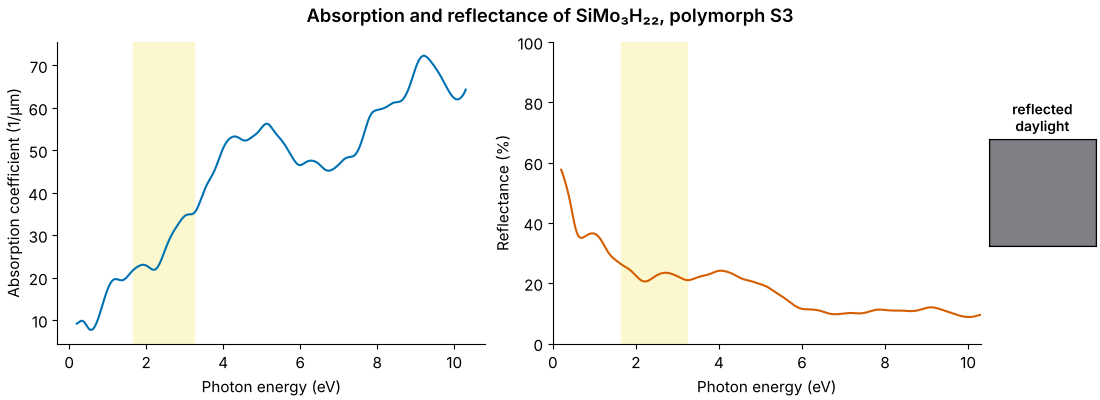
The absorption coefficient of the mean permittivity (left), and the reflectance face on as a mean over polarisations, smoothed by 0.05 eV (middle). Yellow marks the visible range. The square is the colour of reflected daylight.

Reflected daylight has the CIELAB coordinates L* 53, a* 3, b* -3, which is grey.

These are the most prominent peaks of the mean ε₂ between bands below 10 eV, after smoothing by 0.1 eV.

| Energy (eV) | ε₂ |
| --- | --- |
| 0.96 | 9.37 |

#### Energy loss and films

A fast electron loses energy in proportion to −Im(1/ε), which peaks at a plasmon, where ε₁ passes through zero. A peak at which ε₁ stays far from zero comes from transitions between bands, and the main plasmon can lie above the range shown. Local fields, which are left out, move such peaks.

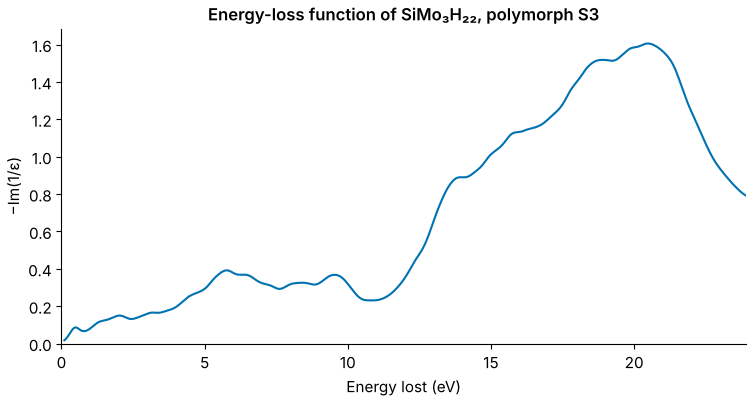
The loss function of the mean permittivity, as fast electrons would see it at small angles, smoothed by 0.1 eV.

| Peak (eV) | −Im(1/ε) | ε₁ there | ε₂ there |
| --- | --- | --- | --- |
| 5.78 | 0.39 | 0.94 | 2.11 |
| 20.48 | 1.61 | 0.29 | 0.42 |

A free-standing film of thickness d passes the share |(1 − r²) e^(iδ) / (1 − r² e^(2iδ))|² of the light, with r = (√ε − 1)/(√ε + 1) and δ = 2π √ε d/λ. The table gives it in %, for the mean permittivity.

| Wavelength (nm) | 5 nm | 20 nm | 50 nm |
| --- | --- | --- | --- |
| 193 | 74.8 | 37.4 | 10.0 |
| 248 | 69.3 | 29.7 | 6.5 |
| 355 | 69.4 | 31.3 | 10.7 |
| 405 | 72.5 | 35.1 | 13.4 |
| 486 | 74.9 | 38.0 | 16.7 |
| 589 | 80.4 | 46.7 | 22.5 |
| 656 | 79.4 | 45.1 | 20.9 |
| 1064 | 79.3 | 44.8 | 20.4 |
| 1550 | 83.6 | 51.8 | 25.7 |
| 2500 | 90.4 | 68.6 | 43.3 |

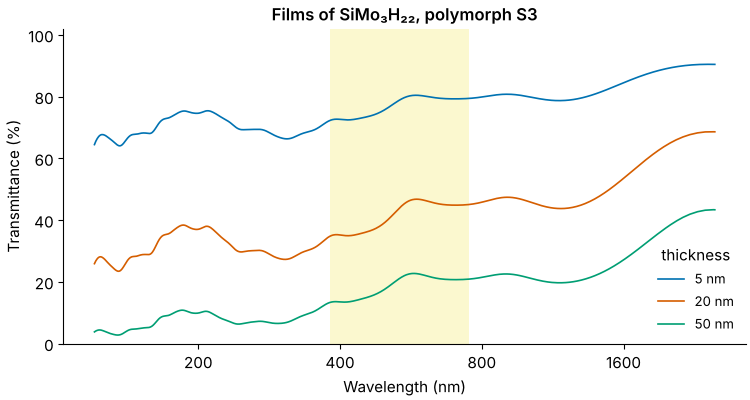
The transmittance of free-standing films of fine grains. Yellow marks the visible range.

#### Error bars

Each value was found again on each mesh alone. Its error bar is their standard deviation. The meshes are close to each other, and all have the same count along a₃, so that covers only part of the sampling's error, and not the smearing, the functional or the assumed damping. Every mesh has the carriers' plasma energies, whose own error is left out.

|  | Value | 12×7×2 | 13×8×2 | 14×8×2 | ± |
| --- | --- | --- | --- | --- | --- |
| Plasma edge along x, where ε₁ first rises through zero (eV) | 0.59 | 0.60 | 0.60 | 0.57 | 0.02 |
| Plasma edge along y, where ε₁ first rises through zero (eV) | 0.45 | 0.44 | 0.47 | 0.43 | 0.02 |
| Reflectance at 193 nm (%) | 11.0 | 11.0 | 11.1 | 10.8 | 0.1 |
| Reflectance at 450 nm (%) | 23.5 | 23.6 | 23.5 | 23.4 | 0.1 |
| Reflectance at 589 nm (%) | 21.1 | 21.0 | 21.4 | 21.0 | 0.2 |
| Reflectance at 1550 nm (%) | 35.8 | 36.3 | 35.7 | 35.5 | 0.4 |

#### Limits

n, k, α, the loss function and the films use the plain mean of ε, which is rough wherever ε₁ has unlike signs along the axes.



Further known sources of error: the limited number of empty bands.

## Fermi surface and conduction of SiMo3H22 (S3)

The bands are VASP's, in r²SCAN, with a Hubbard U where the polymorph has one.

The values are those of state S3, which stands for the polymorph.

The cell, in Å, is the one relaxed in r²SCAN+rVV10, with 52 atoms. Tensors are in its Cartesian frame.

```
    2.9298    -0.0002    -0.0012
    0.0002     5.0506    -0.0003
    0.4675     0.0206    37.3657
```

The density was found in r²SCAN without spin polarisation or U, in VASP, with plane waves to 500 eV on an 11×6×2 mesh. The levels were then calculated on a 22×14×4 mesh, at 620 distinct points, and BoltzTraP2's Fourier series carried them to a 165×99×15 one. All that took 3634 s on 16 CPUs (AMD EPYC). These are the levels of the 8 bands that come nearest to the Fermi level, in eV from VASP's value of it, at the 120 points where one is nearest.

| k | Band 64 | Band 65 | Band 66 | Band 67 | Band 68 | Band 69 | Band 70 | Band 71 |
| --- | --- | --- | --- | --- | --- | --- | --- | --- |
| (0.045, 0.357, 0) | −0.875 | −0.873 | −0.605 | −0.519 | −0.137 | 0.000 | 0.231 | 0.262 |
| (−0.045, 0.357, 0) | −0.876 | −0.873 | −0.604 | −0.519 | −0.137 | 0.000 | 0.232 | 0.262 |
| (0.045, 0.357, 0.25) | −0.875 | −0.873 | −0.605 | −0.519 | −0.137 | 0.000 | 0.231 | 0.262 |
| (−0.045, 0.357, 0.25) | −0.876 | −0.873 | −0.604 | −0.519 | −0.137 | 0.000 | 0.232 | 0.262 |
| (0.045, −0.357, 0.25) | −0.876 | −0.873 | −0.604 | −0.519 | −0.137 | 0.000 | 0.232 | 0.262 |
| (−0.045, −0.357, 0.25) | −0.875 | −0.873 | −0.605 | −0.519 | −0.137 | 0.000 | 0.231 | 0.262 |
| (0.045, 0.357, 0.5) | −0.875 | −0.873 | −0.605 | −0.519 | −0.137 | 0.000 | 0.231 | 0.262 |
| (−0.045, 0.357, 0.5) | −0.876 | −0.873 | −0.604 | −0.519 | −0.137 | 0.000 | 0.232 | 0.262 |
| (0.227, 0.5, 0) | −1.219 | −0.877 | −0.807 | −0.800 | −0.184 | 0.001 | 0.993 | 1.270 |
| (0.227, 0.5, 0.25) | −1.219 | −0.877 | −0.807 | −0.800 | −0.184 | 0.001 | 0.993 | 1.270 |
| (−0.227, 0.5, 0.25) | −1.219 | −0.877 | −0.807 | −0.800 | −0.184 | 0.001 | 0.993 | 1.270 |
| (0.227, 0.5, 0.5) | −1.219 | −0.877 | −0.807 | −0.800 | −0.184 | 0.001 | 0.993 | 1.270 |
| (0.318, 0.286, 0) | −1.184 | −0.958 | −0.827 | −0.634 | 0.007 | 0.379 | 1.200 | 1.493 |
| (−0.318, 0.286, 0) | −1.184 | −0.957 | −0.826 | −0.633 | 0.007 | 0.380 | 1.200 | 1.494 |
| (0.318, 0.286, 0.25) | −1.184 | −0.958 | −0.827 | −0.634 | 0.007 | 0.379 | 1.200 | 1.493 |
| (−0.318, 0.286, 0.25) | −1.184 | −0.957 | −0.826 | −0.633 | 0.007 | 0.380 | 1.200 | 1.494 |
| (0.318, −0.286, 0.25) | −1.184 | −0.957 | −0.826 | −0.633 | 0.007 | 0.380 | 1.200 | 1.494 |
| (−0.318, −0.286, 0.25) | −1.184 | −0.958 | −0.827 | −0.633 | 0.007 | 0.379 | 1.200 | 1.493 |
| (0.318, 0.286, 0.5) | −1.184 | −0.958 | −0.827 | −0.634 | 0.007 | 0.379 | 1.200 | 1.493 |
| (−0.318, 0.286, 0.5) | −1.184 | −0.957 | −0.826 | −0.633 | 0.007 | 0.380 | 1.200 | 1.494 |
| (0.364, 0.143, 0) | −1.487 | −1.072 | −1.060 | −0.643 | −0.008 | 0.247 | 0.947 | 1.475 |
| (−0.364, 0.143, 0) | −1.487 | −1.072 | −1.060 | −0.642 | −0.008 | 0.248 | 0.947 | 1.475 |
| (0.364, 0.143, 0.25) | −1.487 | −1.072 | −1.060 | −0.643 | −0.008 | 0.247 | 0.947 | 1.475 |
| (−0.364, 0.143, 0.25) | −1.487 | −1.072 | −1.060 | −0.642 | −0.008 | 0.248 | 0.947 | 1.475 |
| (0.364, −0.143, 0.25) | −1.487 | −1.072 | −1.060 | −0.642 | −0.008 | 0.248 | 0.947 | 1.475 |
| (−0.364, −0.143, 0.25) | −1.487 | −1.072 | −1.060 | −0.643 | −0.008 | 0.247 | 0.947 | 1.475 |
| (0.364, 0.143, 0.5) | −1.487 | −1.072 | −1.060 | −0.643 | −0.008 | 0.247 | 0.947 | 1.475 |
| (−0.364, 0.143, 0.5) | −1.487 | −1.072 | −1.060 | −0.642 | −0.008 | 0.248 | 0.947 | 1.475 |
| (0, 0.357, 0) | −0.901 | −0.833 | −0.630 | −0.564 | −0.091 | 0.010 | 0.219 | 0.241 |
| (0, 0.357, 0.25) | −0.901 | −0.833 | −0.630 | −0.564 | −0.091 | 0.010 | 0.219 | 0.241 |
| (0, −0.357, 0.25) | −0.901 | −0.833 | −0.630 | −0.564 | −0.091 | 0.010 | 0.219 | 0.241 |
| (0, 0.357, 0.5) | −0.901 | −0.833 | −0.630 | −0.564 | −0.091 | 0.010 | 0.219 | 0.241 |
| (0.227, 0, 0) | −1.265 | −1.256 | −0.593 | −0.306 | −0.236 | 0.011 | 0.381 | 0.571 |
| (0.045, 0.429, 0) | −0.890 | −0.752 | −0.570 | −0.308 | −0.279 | 0.011 | 0.321 | 0.478 |
| (−0.045, 0.429, 0) | −0.890 | −0.752 | −0.570 | −0.308 | −0.279 | 0.011 | 0.321 | 0.478 |
| (0.227, 0, 0.25) | −1.265 | −1.256 | −0.593 | −0.306 | −0.236 | 0.011 | 0.381 | 0.571 |
| (−0.227, 0, 0.25) | −1.265 | −1.256 | −0.593 | −0.306 | −0.236 | 0.011 | 0.381 | 0.571 |
| (0.045, 0.429, 0.25) | −0.890 | −0.752 | −0.570 | −0.308 | −0.279 | 0.011 | 0.321 | 0.478 |
| (−0.045, 0.429, 0.25) | −0.890 | −0.752 | −0.570 | −0.308 | −0.279 | 0.011 | 0.321 | 0.478 |
| (0.045, −0.429, 0.25) | −0.890 | −0.752 | −0.570 | −0.308 | −0.279 | 0.011 | 0.321 | 0.478 |
| (−0.045, −0.429, 0.25) | −0.890 | −0.752 | −0.570 | −0.308 | −0.279 | 0.011 | 0.321 | 0.478 |
| (0.227, 0, 0.5) | −1.265 | −1.256 | −0.593 | −0.306 | −0.236 | 0.011 | 0.381 | 0.571 |
| (0.045, 0.429, 0.5) | −0.890 | −0.752 | −0.570 | −0.308 | −0.279 | 0.011 | 0.321 | 0.478 |
| (−0.045, 0.429, 0.5) | −0.890 | −0.752 | −0.570 | −0.308 | −0.279 | 0.011 | 0.321 | 0.478 |
| (0.409, 0, 0) | −1.506 | −1.304 | −1.254 | −0.805 | −0.200 | 0.019 | 0.831 | 1.487 |
| (0.409, 0, 0.25) | −1.506 | −1.304 | −1.254 | −0.805 | −0.200 | 0.019 | 0.831 | 1.487 |
| (−0.409, 0, 0.25) | −1.506 | −1.304 | −1.254 | −0.805 | −0.200 | 0.019 | 0.831 | 1.487 |
| (0.409, 0, 0.5) | −1.506 | −1.304 | −1.254 | −0.805 | −0.200 | 0.019 | 0.831 | 1.487 |
| (0.5, 0.071, 0) | −1.481 | −1.214 | −1.090 | −0.838 | −0.317 | 0.025 | 0.915 | 1.754 |
| (0.5, 0.071, 0.25) | −1.481 | −1.214 | −1.090 | −0.838 | −0.317 | 0.025 | 0.915 | 1.754 |
| (0.5, −0.071, 0.25) | −1.481 | −1.214 | −1.090 | −0.838 | −0.317 | 0.025 | 0.915 | 1.754 |
| (0.5, 0.071, 0.5) | −1.481 | −1.214 | −1.090 | −0.838 | −0.317 | 0.025 | 0.915 | 1.754 |
| (0.455, 0, 0) | −1.488 | −1.324 | −1.163 | −0.867 | −0.348 | −0.031 | 0.847 | 1.661 |
| (0.455, 0, 0.25) | −1.488 | −1.324 | −1.163 | −0.867 | −0.348 | −0.031 | 0.847 | 1.661 |
| (−0.455, 0, 0.25) | −1.488 | −1.324 | −1.163 | −0.867 | −0.348 | −0.031 | 0.847 | 1.661 |
| (0.455, 0, 0.5) | −1.488 | −1.324 | −1.163 | −0.867 | −0.348 | −0.031 | 0.847 | 1.661 |
| (0.409, 0.143, 0) | −1.516 | −1.061 | −1.032 | −0.724 | −0.032 | 0.253 | 1.036 | 1.674 |
| (−0.409, 0.143, 0) | −1.516 | −1.061 | −1.032 | −0.723 | −0.032 | 0.254 | 1.036 | 1.675 |
| (0.409, 0.143, 0.25) | −1.516 | −1.061 | −1.032 | −0.724 | −0.032 | 0.253 | 1.036 | 1.674 |
| (−0.409, 0.143, 0.25) | −1.516 | −1.061 | −1.032 | −0.723 | −0.032 | 0.254 | 1.036 | 1.675 |
| (0.409, −0.143, 0.25) | −1.516 | −1.061 | −1.032 | −0.723 | −0.032 | 0.254 | 1.036 | 1.674 |
| (−0.409, −0.143, 0.25) | −1.516 | −1.061 | −1.032 | −0.724 | −0.032 | 0.253 | 1.036 | 1.674 |
| (0.409, 0.143, 0.5) | −1.516 | −1.061 | −1.032 | −0.724 | −0.032 | 0.253 | 1.036 | 1.674 |
| (−0.409, 0.143, 0.5) | −1.516 | −1.061 | −1.032 | −0.723 | −0.032 | 0.254 | 1.036 | 1.675 |
| (0.227, 0.071, 0) | −1.358 | −1.113 | −0.584 | −0.320 | −0.222 | −0.035 | 0.408 | 0.555 |
| (−0.227, 0.071, 0) | −1.358 | −1.113 | −0.584 | −0.320 | −0.222 | −0.035 | 0.408 | 0.555 |
| (0, 0.429, 0) | −0.856 | −0.766 | −0.567 | −0.300 | −0.280 | 0.035 | 0.291 | 0.452 |
| (0.182, 0.429, 0) | −1.005 | −0.956 | −0.729 | −0.550 | −0.401 | −0.035 | 0.728 | 0.961 |
| (−0.182, 0.429, 0) | −1.005 | −0.956 | −0.729 | −0.550 | −0.401 | −0.035 | 0.729 | 0.961 |
| (0.227, 0.071, 0.25) | −1.358 | −1.113 | −0.584 | −0.320 | −0.222 | −0.035 | 0.408 | 0.555 |
| (−0.227, 0.071, 0.25) | −1.358 | −1.113 | −0.584 | −0.320 | −0.222 | −0.035 | 0.408 | 0.555 |
| (0, 0.429, 0.25) | −0.856 | −0.766 | −0.567 | −0.300 | −0.280 | 0.035 | 0.291 | 0.452 |
| (0.182, 0.429, 0.25) | −1.005 | −0.956 | −0.729 | −0.550 | −0.401 | −0.035 | 0.729 | 0.961 |
| (−0.182, 0.429, 0.25) | −1.005 | −0.956 | −0.729 | −0.550 | −0.401 | −0.035 | 0.729 | 0.961 |
| (0, −0.429, 0.25) | −0.856 | −0.766 | −0.567 | −0.300 | −0.280 | 0.035 | 0.291 | 0.452 |
| (0.182, −0.429, 0.25) | −1.005 | −0.956 | −0.729 | −0.550 | −0.401 | −0.035 | 0.729 | 0.961 |
| (−0.182, −0.429, 0.25) | −1.005 | −0.956 | −0.729 | −0.550 | −0.401 | −0.035 | 0.729 | 0.961 |
| (0.227, −0.071, 0.25) | −1.358 | −1.113 | −0.584 | −0.320 | −0.222 | −0.035 | 0.408 | 0.555 |
| (−0.227, −0.071, 0.25) | −1.358 | −1.113 | −0.584 | −0.320 | −0.222 | −0.035 | 0.408 | 0.555 |
| (0.227, 0.071, 0.5) | −1.358 | −1.113 | −0.584 | −0.320 | −0.222 | −0.035 | 0.408 | 0.555 |
| (−0.227, 0.071, 0.5) | −1.358 | −1.113 | −0.584 | −0.320 | −0.222 | −0.035 | 0.408 | 0.555 |
| (0, 0.429, 0.5) | −0.856 | −0.766 | −0.567 | −0.300 | −0.280 | 0.035 | 0.291 | 0.452 |
| (0.182, 0.429, 0.5) | −1.005 | −0.956 | −0.729 | −0.550 | −0.401 | −0.035 | 0.729 | 0.961 |
| (−0.182, 0.429, 0.5) | −1.005 | −0.956 | −0.729 | −0.550 | −0.401 | −0.035 | 0.729 | 0.961 |
| (0.273, 0.5, 0) | −1.282 | −0.883 | −0.877 | −0.811 | 0.036 | 0.145 | 1.239 | 1.542 |
| (0.273, 0.5, 0.25) | −1.282 | −0.883 | −0.877 | −0.811 | 0.036 | 0.145 | 1.239 | 1.542 |
| (−0.273, 0.5, 0.25) | −1.282 | −0.883 | −0.877 | −0.811 | 0.036 | 0.145 | 1.240 | 1.542 |
| (0.273, 0.5, 0.5) | −1.282 | −0.883 | −0.877 | −0.811 | 0.036 | 0.145 | 1.239 | 1.542 |
| (0.045, 0.5, 0) | −0.889 | −0.648 | −0.620 | −0.386 | −0.138 | −0.037 | 0.420 | 0.687 |
| (0.045, 0.5, 0.25) | −0.889 | −0.648 | −0.620 | −0.386 | −0.138 | −0.037 | 0.420 | 0.687 |
| (−0.045, 0.5, 0.25) | −0.889 | −0.648 | −0.620 | −0.386 | −0.138 | −0.037 | 0.420 | 0.687 |
| (0.045, 0.5, 0.5) | −0.889 | −0.648 | −0.620 | −0.386 | −0.138 | −0.037 | 0.420 | 0.687 |
| (0.136, 0.214, 0) | −1.017 | −0.927 | −0.654 | −0.616 | −0.100 | −0.038 | 0.096 | 0.397 |
| (−0.136, 0.214, 0) | −1.017 | −0.927 | −0.654 | −0.615 | −0.099 | −0.038 | 0.096 | 0.397 |
| (0.091, 0.5, 0) | −0.949 | −0.675 | −0.625 | −0.461 | −0.211 | −0.038 | 0.505 | 0.767 |
| (0.136, 0.214, 0.25) | −1.017 | −0.927 | −0.654 | −0.616 | −0.100 | −0.038 | 0.096 | 0.397 |
| (−0.136, 0.214, 0.25) | −1.017 | −0.927 | −0.654 | −0.615 | −0.099 | −0.038 | 0.096 | 0.397 |
| (0.091, 0.5, 0.25) | −0.949 | −0.675 | −0.625 | −0.461 | −0.211 | −0.038 | 0.505 | 0.767 |
| (−0.091, 0.5, 0.25) | −0.949 | −0.675 | −0.625 | −0.462 | −0.211 | −0.038 | 0.505 | 0.767 |
| (0.136, −0.214, 0.25) | −1.017 | −0.927 | −0.654 | −0.615 | −0.099 | −0.038 | 0.096 | 0.397 |
| (−0.136, −0.214, 0.25) | −1.017 | −0.927 | −0.654 | −0.616 | −0.100 | −0.038 | 0.096 | 0.397 |
| (0.136, 0.214, 0.5) | −1.017 | −0.927 | −0.654 | −0.616 | −0.100 | −0.038 | 0.096 | 0.397 |
| (−0.136, 0.214, 0.5) | −1.017 | −0.927 | −0.654 | −0.615 | −0.099 | −0.038 | 0.096 | 0.397 |
| (0.091, 0.5, 0.5) | −0.949 | −0.675 | −0.625 | −0.462 | −0.211 | −0.038 | 0.505 | 0.767 |
| (0.182, 0.071, 0) | −1.141 | −1.051 | −0.645 | −0.523 | −0.088 | 0.041 | 0.144 | 0.522 |
| (−0.182, 0.071, 0) | −1.141 | −1.051 | −0.645 | −0.522 | −0.088 | 0.041 | 0.144 | 0.522 |
| (0.227, 0.286, 0) | −1.280 | −0.929 | −0.596 | −0.487 | −0.414 | 0.041 | 0.669 | 0.806 |
| (−0.227, 0.286, 0) | −1.280 | −0.929 | −0.596 | −0.487 | −0.414 | 0.041 | 0.669 | 0.806 |
| (0.273, 0.429, 0) | −1.212 | −0.999 | −0.837 | −0.733 | −0.041 | 0.207 | 1.210 | 1.527 |
| (0.182, 0.071, 0.25) | −1.141 | −1.051 | −0.645 | −0.523 | −0.088 | 0.041 | 0.144 | 0.522 |
| (−0.182, 0.071, 0.25) | −1.141 | −1.051 | −0.645 | −0.522 | −0.088 | 0.041 | 0.144 | 0.522 |
| (0.227, 0.286, 0.25) | −1.280 | −0.929 | −0.596 | −0.487 | −0.414 | 0.041 | 0.669 | 0.806 |
| (−0.227, 0.286, 0.25) | −1.280 | −0.929 | −0.596 | −0.487 | −0.414 | 0.041 | 0.669 | 0.806 |
| (0.273, 0.429, 0.25) | −1.212 | −0.999 | −0.837 | −0.733 | −0.041 | 0.207 | 1.210 | 1.527 |
| (0.273, −0.429, 0.25) | −1.211 | −0.999 | −0.837 | −0.733 | −0.041 | 0.207 | 1.210 | 1.527 |
| (−0.273, −0.429, 0.25) | −1.212 | −0.999 | −0.837 | −0.733 | −0.041 | 0.207 | 1.210 | 1.527 |
| (0.227, −0.286, 0.25) | −1.280 | −0.929 | −0.596 | −0.487 | −0.414 | 0.041 | 0.669 | 0.806 |
| (−0.227, −0.286, 0.25) | −1.280 | −0.929 | −0.596 | −0.487 | −0.414 | 0.041 | 0.669 | 0.806 |
| (0.182, −0.071, 0.25) | −1.141 | −1.051 | −0.645 | −0.522 | −0.088 | 0.041 | 0.144 | 0.522 |
| (−0.182, −0.071, 0.25) | −1.141 | −1.051 | −0.645 | −0.523 | −0.088 | 0.041 | 0.144 | 0.522 |

For the density VASP printed:

```
       N       E                     dE             d eps       ncg     rms          rms(c)
DAV:   1    -0.338666461723E+03   -0.33867E+03   -0.22320E+01 28296   0.286E+01    0.156E+01
DAV:   2    -0.345565162552E+03   -0.68987E+01   -0.76029E+01 29424   0.328E+01    0.223E+01
DAV:   3    -0.328673958254E+03    0.16891E+02   -0.20973E+01 27200   0.218E+01    0.374E+00
DAV:   4    -0.329914227379E+03   -0.12403E+01   -0.29707E+00 23912   0.590E+00    0.248E+00
DAV:   5    -0.329927548397E+03   -0.13321E-01   -0.29994E-01 27232   0.243E+00    0.206E+00
DAV:   6    -0.329882230902E+03    0.45317E-01   -0.90750E-02 28080   0.175E+00    0.132E+00
DAV:   7    -0.329889954386E+03   -0.77235E-02   -0.15821E-01 28528   0.191E+00    0.827E-01
DAV:   8    -0.329879797674E+03    0.10157E-01   -0.16756E-01 28064   0.162E+00    0.547E-01
DAV:   9    -0.329875485427E+03    0.43122E-02   -0.41912E-02 27416   0.816E-01    0.322E-01
DAV:  10    -0.329874869249E+03    0.61618E-03   -0.52007E-03 26416   0.344E-01    0.231E-01
DAV:  11    -0.329873972623E+03    0.89663E-03   -0.13816E-03 27328   0.243E-01    0.142E-01
DAV:  12    -0.329872990530E+03    0.98209E-03   -0.79505E-04 25752   0.164E-01    0.624E-02
DAV:  13    -0.329872403798E+03    0.58673E-03   -0.18380E-04 21520   0.955E-02    0.412E-02
DAV:  14    -0.329872014781E+03    0.38902E-03   -0.15378E-04 19056   0.896E-02    0.335E-02
DAV:  15    -0.329870820414E+03    0.11944E-02   -0.18569E-04 23376   0.119E-01    0.336E-02
DAV:  16    -0.329870010674E+03    0.80974E-03   -0.19889E-04 21704   0.936E-02    0.426E-02
DAV:  17    -0.329869400086E+03    0.61059E-03   -0.16812E-04 20848   0.888E-02    0.316E-02
DAV:  18    -0.329868831282E+03    0.56880E-03   -0.15282E-04 21808   0.117E-01    0.212E-02
DAV:  19    -0.329868453247E+03    0.37803E-03   -0.23030E-04 18760   0.873E-02    0.183E-02
DAV:  20    -0.329868175717E+03    0.27753E-03   -0.15071E-04 18200   0.706E-02    0.224E-02
DAV:  21    -0.329867772040E+03    0.40368E-03   -0.11009E-04 19680   0.103E-01    0.204E-02
DAV:  22    -0.329867662490E+03    0.10955E-03   -0.22934E-04 17680   0.582E-02    0.188E-02
DAV:  23    -0.329867523199E+03    0.13929E-03   -0.24549E-05 17472   0.673E-02    0.101E-02
DAV:  24    -0.329867448495E+03    0.74704E-04   -0.71007E-05 17360   0.606E-02    0.103E-02
DAV:  25    -0.329867439580E+03    0.89147E-05   -0.21402E-04 16544   0.386E-02    0.840E-03
DAV:  26    -0.329867442608E+03   -0.30282E-05   -0.88027E-05 17096   0.216E-02
   1 F= -.32986744E+03 E0= -.32985198E+03  d E =-.309172E-01
```

### The Fermi surface

Counting the electrons on the fine mesh at 300 K puts the Fermi level +7 meV from VASP's. The sheets are:

| Band | Share of the zone filled | States per eV and cell | Speed (10⁶ m/s) | Width (eV) |
| --- | --- | --- | --- | --- |
| 68 | 0.736 | 1.48 | 0.28 | 0.91 |
| 69 | 0.263 | 3.97 | 0.22 | 0.80 |

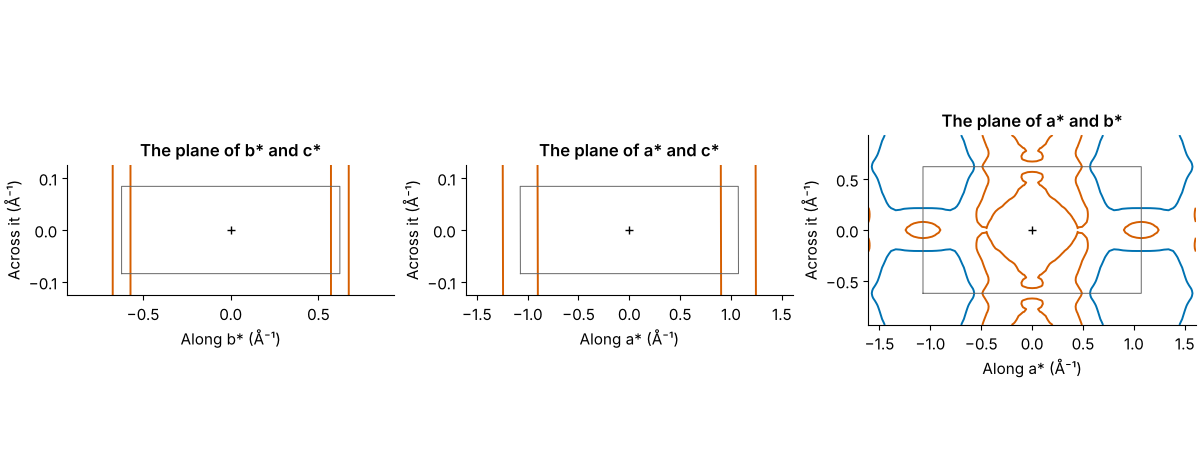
The Fermi surface of SiMo3H22 (S3), cut by three planes through Γ, which the cross marks. The grey outline is one cell of the reciprocal lattice, whose a*, b* and c* lie along the Cartesian directions (1.00, 0.00, −0.01), (0.00, 1.00, 0.00) and (0.00, 0.00, 1.00). A long, thin plane is stretched, so its two axes have different scales. Colours tell the bands apart.

### Conduction

With one time τ between collisions, σ/τ = e² ∑ vv (−∂f/∂E) over a unit volume. At 300 K, in 10¹⁹ S/(m s), it is:

```
    5.251     0.000    -0.002
    0.000     3.583     0.000
   -0.002     0.000     0.000
```

Each principal value gives a plasma energy ħ√(σ/τε₀). With one free path λ instead, σ/λ is the same sum with each term over its speed. In 10¹⁴ S/m² it is:

```
    1.869     0.000    -0.001
    0.000     1.371     0.000
   -0.001     0.000     0.000
```

2 bands cross the Fermi level, with 0.11 states per eV and atom and a root mean square speed of 0.23×10⁶ m/s. The unscreened plasma energies along the principal axes are under 0.01, 1.3 and 1.6 eV. The product of the resistivity and the free path is 93×10⁻¹⁶ Ω m², the inverse of the mean σ/λ, which is for grains side by side.

| T (K) | Fermi level (meV) | States per eV and atom | σ/τ (S/(m s)) | σ/τ on the coarser mesh | S (μV/K) | S on the coarser mesh |
| --- | --- | --- | --- | --- | --- | --- |
| 300 | +7 | 0.106 | 2.94×10¹⁹ | 2.46×10¹⁹ | −0.6 | −8.1 |
| 600 | +6 | 0.112 | 3.10×10¹⁹ | 2.48×10¹⁹ | −0.5 | −11.9 |
| 900 | +4 | 0.112 | 3.21×10¹⁹ | 2.51×10¹⁹ | −4.5 | −16.5 |

### Limits

With the bands that adjoin them, those at the Fermi level span at least 4.1 eV. A large cell folds its bands, so one band's width doesn't show that the electrons are localised. The crystal conducts over twenty times worse along (0.00, 0.00, 1.00) than across it, so band transport hardly applies that way. A mesh twice as coarse, on the same density, changes the mean σ/τ by 17%, and a Fourier series smooths the places where bands cross. Spin–orbit coupling is left out. The time between collisions wasn't calculated, since that needs the coupling to phonons, so no resistivity is predicted. One time for all carriers often gives a metal's Seebeck coefficient the wrong sign.

